# Simulated properties of Os5Pd3, polymorph S7

Os5Pd3 is treated as an alloy, with no charges. A structure search gave the polymorphs and their orderings their names. “The learned potential” is the interatomic potential of that search. PET-MAD and PET-OMat are open learned potentials, and are named wherever they're used. Our DFT code, like VASP, is a plane-wave DFT code. These logs supplement a report on the compound, whose other calculations supply the inputs that aren't derived here.

S7, an ordered state, as relaxed in r²SCAN+rVV10 with no U, in fractional coordinates:
R-3m; a 2.731, b 2.731, c 105.918, α 90.0, β 90.0, γ 120.0
Pd 6c 0.333 0.667 0.823
Pd 6c 0.333 0.667 0.779
Pd 6c 0.667 0.333 0.801
Os 6c 0.667 0.333 0.990
Os 6c 0.333 0.667 0.929
Os 6c 0.667 0.333 0.949
Os 6c 0.333 0.667 0.970
Os 6c 0.667 0.333 0.758
Os has 12 neighbours at 2.63–2.75 Å; Pd has 12 neighbours at 2.73–2.80 Å.

A calculation below may use another cell or other axes, or relax the structure again.

## Charges and bonding of Os5Pd3 in polymorph S7

It is one ordered structure, in space group R-3m.

Bader's analysis divides space at the surfaces across which the electron density has no gradient, so that each nucleus has a basin. The basins were found in the density of all electrons, rebuilt from the projector-augmented waves, with the weights of Yu and Trinkle in critic2. The smooth valence density was then added up in them, since a grid can't resolve the cusps at the nuclei.

The cell has 16 atoms, and these vectors in Å, which fix the axes x, y and z and all fractional coordinates: a₁ = (-2.7314, 0.0000, 0.0000); a₂ = (1.3657, -2.3655, 0.0000); a₃ = (1.3657, 0.7885, 35.3059). The density is that of r²SCAN+rVV10 in VASP at 600 eV, on a 14×14×1 mesh of k-points, and is tabulated on a grid of 40×40×512 points.

```
       N       E                     dE             d eps       ncg     rms          rms(c)
DAV:   1    -0.925906249242E+04   -0.92591E+04   -0.75940E+04 31401   0.106E+03    0.478E+02
DAV:   2    -0.376811690803E+03    0.88823E+04   -0.53945E+04 29982   0.129E+03    0.370E+02
DAV:   3    -0.106802631612E+04   -0.69121E+03   -0.18686E+04 29948   0.567E+02    0.279E+02
DAV:   4    -0.727504633570E+03    0.34052E+03   -0.31272E+03 28332   0.276E+02    0.189E+02
DAV:   5    -0.737781129747E+03   -0.10276E+02   -0.13554E+03 27140   0.144E+02    0.120E+02
DAV:   6    -0.695453416149E+03    0.42328E+02   -0.42340E+02 27023   0.811E+01    0.136E+02
DAV:   7    -0.743615112346E+03   -0.48162E+02   -0.21147E+02 27140   0.606E+01    0.132E+02
DAV:   8    -0.754866626433E+03   -0.11252E+02   -0.81163E+01 26916   0.511E+01    0.120E+02
DAV:   9    -0.801458439722E+03   -0.46592E+02   -0.24911E+02 26476   0.884E+01    0.103E+02
DAV:  10    -0.821715508703E+03   -0.20257E+02   -0.10556E+02 26004   0.346E+01    0.866E+01
DAV:  11    -0.787969392683E+03    0.33746E+02   -0.22089E+02 25220   0.488E+01    0.102E+02
DAV:  12    -0.709739088303E+03    0.78230E+02   -0.12764E+02 24605   0.397E+01    0.655E+01
DAV:  13    -0.686504876284E+03    0.23234E+02   -0.53241E+01 25764   0.207E+01    0.671E+01
DAV:  14    -0.687318056137E+03   -0.81318E+00   -0.99425E+00 24719   0.100E+01    0.629E+01
DAV:  15    -0.684704103357E+03    0.26140E+01   -0.10355E+01 25412   0.873E+00    0.586E+01
DAV:  16    -0.674150954904E+03    0.10553E+02   -0.71560E+00 25231   0.128E+01    0.473E+01
DAV:  17    -0.668560455160E+03    0.55905E+01   -0.80133E+00 25588   0.124E+01    0.397E+01
DAV:  18    -0.670305170291E+03   -0.17447E+01   -0.48391E+00 26684   0.104E+01    0.319E+01
DAV:  19    -0.668932102526E+03    0.13731E+01   -0.13072E+00 25132   0.512E+00    0.310E+01
DAV:  20    -0.669217832483E+03   -0.28573E+00   -0.45756E-01 27588   0.300E+00    0.280E+01
DAV:  21    -0.668587674708E+03    0.63016E+00   -0.24727E-01 24108   0.216E+00    0.245E+01
DAV:  22    -0.666456057218E+03    0.21316E+01   -0.52940E+00 25388   0.113E+01    0.120E+01
DAV:  23    -0.665656219590E+03    0.79984E+00   -0.12122E+00 28111   0.497E+00    0.121E+01
DAV:  24    -0.665108413359E+03    0.54781E+00   -0.77958E-01 26316   0.532E+00    0.132E+01
DAV:  25    -0.664692805615E+03    0.41561E+00   -0.35456E-01 25083   0.278E+00    0.110E+01
DAV:  26    -0.664253208659E+03    0.43960E+00   -0.10767E+00 26620   0.407E+00    0.804E+00
DAV:  27    -0.664282558210E+03   -0.29350E-01   -0.31456E-01 25007   0.198E+00    0.542E+00
DAV:  28    -0.664268844421E+03    0.13714E-01   -0.16585E-01 26244   0.204E+00    0.359E+00
DAV:  29    -0.664268205231E+03    0.63919E-03   -0.10399E-01 24993   0.126E+00    0.198E+00
DAV:  30    -0.664253230842E+03    0.14974E-01   -0.11410E-01 27804   0.131E+00    0.204E+00
DAV:  31    -0.664246267064E+03    0.69638E-02   -0.23066E-02 24363   0.688E-01    0.182E+00
DAV:  32    -0.664254351307E+03   -0.80842E-02   -0.77486E-02 26644   0.121E+00    0.226E+00
DAV:  33    -0.664243225841E+03    0.11125E-01   -0.21584E-02 22835   0.717E-01    0.833E-01
DAV:  34    -0.664242467973E+03    0.75787E-03   -0.77155E-03 24138   0.323E-01    0.727E-01
DAV:  35    -0.664242904173E+03   -0.43620E-03   -0.48887E-03 24108   0.304E-01    0.590E-01
DAV:  36    -0.664241782934E+03    0.11212E-02   -0.38547E-03 25687   0.318E-01    0.428E-01
DAV:  37    -0.664241753911E+03    0.29023E-04   -0.44076E-03 26641   0.346E-01    0.291E-01
DAV:  38    -0.664241633857E+03    0.12005E-03   -0.12753E-03 25186   0.143E-01    0.212E-01
DAV:  39    -0.664241428126E+03    0.20573E-03   -0.51772E-04 24362   0.130E-01    0.111E-01
DAV:  40    -0.664241401257E+03    0.26869E-04   -0.25264E-04 24044   0.762E-02    0.919E-02
DAV:  41    -0.664241419784E+03   -0.18527E-04   -0.84872E-05 18236   0.530E-02    0.890E-02
DAV:  42    -0.664241407836E+03    0.11948E-04   -0.53606E-05 18156   0.324E-02    0.672E-02
DAV:  43    -0.664241407064E+03    0.77258E-06   -0.10859E-05 11836   0.238E-02
   1 F= -.66424141E+03 E0= -.66419255E+03  d E =-.977047E-01
```

This is critic2's table, with the atoms in order of atomic number. Volumes are in bohr³, each of 0.14818 Å³. The last column has the valence electrons in each basin, and the columns cp, ncp and mult, which label the sites, aren't used. Nor are Pop and Lap, the sums of the whole density and its Laplacian, which the cusps spoil.

```
* Integrated atomic properties
# Integrable properties 1 to 4
# Id   cp   ncp   Name  Z   mult     Volume            Pop             Lap          electrons
  1    1    1      Pd   46  --   9.94207727E+01  4.42510157E+01  3.72391312E+00  1.79981918E+01
  2    2    2      Pd   46  --   9.76047380E+01  4.45339551E+01 -6.32658177E+00  1.80689481E+01
  3    3    3      Pd   46  --   1.00700760E+02  4.43310885E+01  2.49201987E+00  1.80295073E+01
  4    4    1      Pd   46  --   9.94207727E+01  4.42508921E+01  3.68441573E+00  1.79981919E+01
  5    5    3      Pd   46  --   1.00700760E+02  4.43325135E+01  2.65204014E+00  1.80295074E+01
  6    6    2      Pd   46  --   9.76047699E+01  4.45314234E+01 -6.49686049E+00  1.80689492E+01
  7    7    4      Os   76  --   9.37737038E+01  7.03581757E+01 -5.35659755E-01  1.59957628E+01
  8    8    5      Os   76  --   9.23243672E+01  7.00341730E+01 -3.91185042E-01  1.59547471E+01
  9    9    6      Os   76  --   9.44235687E+01  7.10602864E+01 -2.48822332E-01  1.60137435E+01
  10   10   7      Os   76  --   9.42859984E+01  8.10072565E+01 -2.50613364E-01  1.60016326E+01
  11   11   5      Os   76  --   9.23243763E+01  7.00398500E+01 -3.64117699E-01  1.59547490E+01
  12   12   4      Os   76  --   9.37737028E+01  7.03744067E+01 -5.23852174E-01  1.59957632E+01
  13   13   7      Os   76  --   9.42859948E+01  8.11048677E+01 -2.88405358E-01  1.60016333E+01
  14   14   6      Os   76  --   9.44235723E+01  7.10371306E+01 -2.41583695E-01  1.60137450E+01
  15   15   8      Os   76  --   9.71559125E+01  3.01679148E+02  1.55100141E+00  1.59374620E+01
  16   16   8      Os   76  --   9.71559927E+01  3.11630510E+02  1.56429140E+00  1.59374668E+01
------------------------------------------------------------------------------------------------
  Sum                            1.53937976E+03  1.46455669E+03  2.19195995E-10  2.68000001E+02
```

critic2 took 2.3 s, reading the grids included, with 16 threads (AMD EPYC).

The basins hold 268.000 of the cell's 268 valence electrons, and fill 228.11 of its 228.11 Å³. An atom's charge is the valence count that the calculation gives it, less the electrons N in its basin. Its radius is that of a sphere of the basin's volume.

| Site | Atoms | Fractional position | Valence | N | Charge (e) | Volume (Å³) | Radius (Å) |
| --- | --- | --- | --- | --- | --- | --- | --- |
| Pd1 | 2 | 0.312 0.156 0.468 | 18 | 17.998 | +0.002 | 14.73 | 1.52 |
| Pd2 | 2 | 0.225 0.113 0.338 | 18 | 18.069 | -0.069 | 14.46 | 1.51 |
| Pd3 | 2 | 0.935 0.468 0.403 | 18 | 18.029 | -0.029 | 14.92 | 1.53 |
| Os1 | 2 | 0.313 0.657 0.970 | 16 | 15.996 | +0.004 | 13.90 | 1.49 |
| Os2 | 2 | 0.524 0.262 0.786 | 16 | 15.955 | +0.045 | 13.68 | 1.48 |
| Os3 | 2 | 0.231 0.616 0.847 | 16 | 16.014 | -0.014 | 13.99 | 1.49 |
| Os4 | 2 | 0.606 0.303 0.909 | 16 | 16.002 | -0.002 | 13.97 | 1.49 |
| Os5 | 2 | 0.849 0.425 0.274 | 16 | 15.938 | +0.062 | 14.40 | 1.51 |

For an error bar the charges were found again in r²SCAN with lighter settings: 500 eV, a 10×10×1 mesh, a grid of 36×36×432 points and no rVV10.

```
* Integrated atomic properties
# Integrable properties 1 to 4
# Id   cp   ncp   Name  Z   mult     Volume            Pop             Lap          electrons
  1    1    1      Pd   46  --   9.94464866E+01  4.46832423E+01  3.23912946E-01  1.80000028E+01
  2    2    2      Pd   46  --   9.75792428E+01  5.13550509E+01  4.90665177E-01  1.80672174E+01
  3    3    3      Pd   46  --   1.00728573E+02  4.67099832E+01 -8.57496797E-01  1.80305520E+01
  4    4    1      Pd   46  --   9.94464866E+01  4.46861201E+01  3.25489869E-01  1.79999990E+01
  5    5    3      Pd   46  --   1.00728573E+02  4.67332536E+01 -8.54633569E-01  1.80305410E+01
  6    6    2      Pd   46  --   9.75792758E+01  5.11724090E+01  4.84544147E-01  1.80672037E+01
  7    7    4      Os   76  --   9.37901313E+01  7.14709446E+01  3.67195251E-02  1.59961393E+01
  8    8    5      Os   76  --   9.23023979E+01  6.91279891E+01  3.28744162E-02  1.59542744E+01
  9    9    6      Os   76  --   9.44316263E+01  8.13622436E+01  1.07603750E-01  1.60128592E+01
  10   10   7      Os   76  --   9.42875904E+01  7.15388766E+01 -6.46854937E-02  1.60028554E+01
  11   11   5      Os   76  --   9.23024072E+01  6.91177334E+01  3.27293657E-02  1.59542874E+01
  12   12   4      Os   76  --   9.37901304E+01  7.14522335E+01  3.65038560E-02  1.59961406E+01
  13   13   7      Os   76  --   9.42875867E+01  7.15395759E+01 -6.54096112E-02  1.60028595E+01
  14   14   6      Os   76  --   9.44316300E+01  8.13330525E+01  1.09545482E-01  1.60128678E+01
  15   15   8      Os   76  --   9.71237717E+01  7.18416641E+01 -7.06513775E-02  1.59361097E+01
  16   16   8      Os   76  --   9.71238519E+01  7.18636763E+01 -6.77116850E-02  1.59360995E+01
------------------------------------------------------------------------------------------------
  Sum                            1.53937976E+03  1.01598805E+03  1.19367849E-11  2.68000009E+02
```

critic2 took 1.9 s, reading the grids included, with 16 threads (AMD EPYC).

The error bar is the size of the change in each element's mean. It covers the settings, but neither the functional nor the choice of how to divide space.

| Element | First run (e) | Lighter settings (e) | ± |
| --- | --- | --- | --- |
| Os | +0.019 | +0.020 | 0.000 |
| Pd | -0.032 | -0.033 | 0.000 |

Hirshfeld's rule divides space otherwise. It shares the density at each point among the atoms in proportion to their free, neutral densities, and usually gives smaller charges. Here it was applied to the smooth valence density of the first run.

```
* Integrated atomic properties
# Integrable properties 1 to 4
# Id   cp   ncp   Name  Z   mult     Volume            Pop             Lap          electrons
  1    1    1      Pd   46  --   9.94525282E+01  4.42523725E+01  1.54733245E-03  1.79995604E+01
  2    2    2      Pd   46  --   9.42862240E+01  4.43630863E+01 -5.65084999E-01  1.78962910E+01
  3    3    3      Pd   46  --   1.00227808E+02  4.43142346E+01 -2.72637587E-02  1.80126368E+01
  4    4    1      Pd   46  --   9.94525282E+01  4.42522442E+01  1.53319440E-03  1.79995558E+01
  5    5    3      Pd   46  --   1.00227808E+02  4.43156535E+01 -2.72740347E-02  1.80126307E+01
  6    6    2      Pd   46  --   9.42862241E+01  4.43606328E+01 -5.63335866E-01  1.78963703E+01
  7    7    4      Os   76  --   9.38386470E+01  7.03618758E+01  8.63291195E-03  1.59994487E+01
  8    8    5      Os   76  --   9.29530076E+01  7.00700777E+01  1.76260931E-01  1.59906598E+01
  9    9    6      Os   76  --   9.42492944E+01  7.10501281E+01 -3.28112541E-03  1.60036078E+01
  10   10   7      Os   76  --   9.42490541E+01  8.10053993E+01 -1.17274430E-02  1.59997746E+01
  11   11   5      Os   76  --   9.29530076E+01  7.00757765E+01  1.70305719E-01  1.59906837E+01
  12   12   4      Os   76  --   9.38386470E+01  7.03781052E+01  8.65199245E-03  1.59994474E+01
  13   13   7      Os   76  --   9.42490541E+01  8.11030034E+01 -1.18322305E-02  1.59997682E+01
  14   14   6      Os   76  --   9.42492944E+01  7.10269791E+01 -3.18554777E-03  1.60036160E+01
  15   15   8      Os   76  --   1.00433317E+02  3.01837813E+02  4.26733103E-01  1.60979052E+01
  16   16   8      Os   76  --   1.00433317E+02  3.11789310E+02  4.19319832E-01  1.60980447E+01
------------------------------------------------------------------------------------------------
  Sum                            1.53937976E+03  1.46455669E+03  1.08234043E-08  2.68000001E+02
```

critic2 took 7.7 s, reading the grids included, with 16 threads (AMD EPYC).

| Element | Valence | Mean N | Hirshfeld charge (e) | Bader charge (e) |
| --- | --- | --- | --- | --- |
| Os | 16 | 16.018 | -0.018 | +0.019 |
| Pd | 18 | 17.970 | +0.030 | -0.032 |

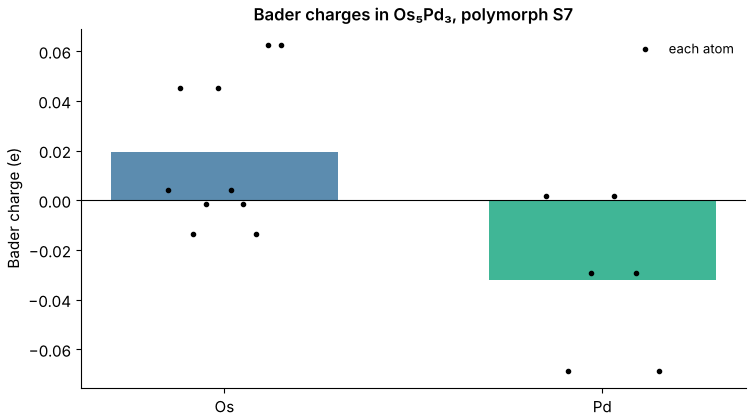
The Bader charge of each atom (dots) and each element's mean (bars).

Neighbours are pairs with no third atom in the sphere that they span, and within 1.2 times either atom's nearest distance, with each distance scaled by the two covalent radii. A contact with under a fifth of the density of the densest one between the same elements is left out, as is one whose line dips twice. Along each pair's straight line the density of all electrons was interpolated, and its least value found. That lies close to the bond critical point of an unbent bond. It is low where closed shells touch, and higher where electrons are shared. Its place divides the distance into two radii.

| Pair | Distance (Å) | In the cell | Least density (e/Å³) | First radius (Å) | Second radius (Å) |
| --- | --- | --- | --- | --- | --- |
| Os2–Os5 | 2.629 | 6 | 0.549 | 1.31 | 1.31 |
| Os1–Os1 | 2.667 | 3 | 0.510 | 1.33 | 1.33 |
| Os1–Os4 | 2.670 | 6 | 0.508 | 1.33 | 1.33 |
| Os2–Os3 | 2.670 | 6 | 0.507 | 1.33 | 1.33 |
| Os3–Os4 | 2.682 | 6 | 0.494 | 1.34 | 1.34 |
| Os1–Os1 | 2.731 | 6 | 0.449 | 1.37 | 1.37 |
| Os2–Os2 | 2.731 | 6 | 0.448 | 1.37 | 1.37 |
| Os3–Os3 | 2.731 | 6 | 0.448 | 1.37 | 1.37 |
| Os4–Os4 | 2.731 | 6 | 0.449 | 1.37 | 1.37 |
| Os5–Os5 | 2.731 | 6 | 0.449 | 1.37 | 1.37 |
| Os5–Pd2 | 2.755 | 6 | 0.354 | 1.38 | 1.38 |
| Pd1–Pd1 | 2.731 | 6 | 0.305 | 1.37 | 1.37 |
| Pd2–Pd2 | 2.731 | 6 | 0.308 | 1.37 | 1.37 |
| Pd3–Pd3 | 2.731 | 6 | 0.306 | 1.37 | 1.37 |
| Pd1–Pd1 | 2.767 | 3 | 0.287 | 1.38 | 1.38 |
| Pd1–Pd3 | 2.779 | 6 | 0.280 | 1.39 | 1.39 |
| Pd2–Pd3 | 2.799 | 6 | 0.271 | 1.40 | 1.40 |

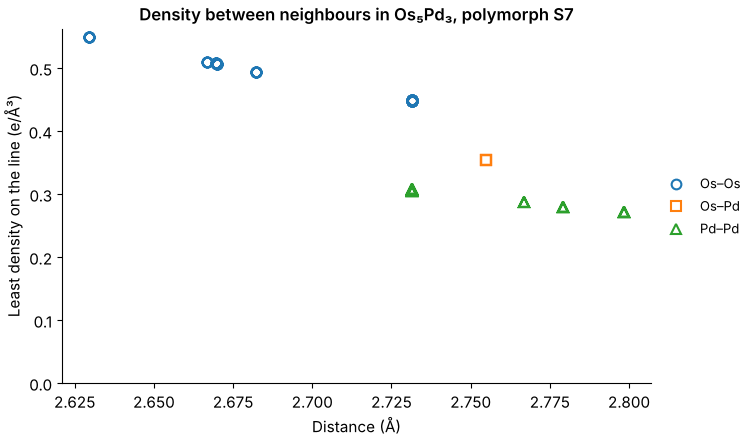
The least electron density on the straight line between each pair of neighbours, against their distance.

This is the density in e/Å³ along the densest contact of each pair of elements, against the share of the way from the first atom to the second.

| Share | Os–Os, 2.63 Å | Os–Pd, 2.75 Å | Pd–Pd, 2.73 Å |
| --- | --- | --- | --- |
| 0.15 | 26.6 | 22.2 | 14.6 |
| 0.20 | 9.81 | 8.42 | 8.13 |
| 0.25 | 4.49 | 3.68 | 3.69 |
| 0.30 | 2.13 | 1.66 | 1.65 |
| 0.35 | 1.14 | 0.839 | 0.818 |
| 0.40 | 0.746 | 0.515 | 0.476 |
| 0.45 | 0.589 | 0.387 | 0.343 |
| 0.50 | 0.549 | 0.354 | 0.308 |
| 0.55 | 0.591 | 0.387 | 0.343 |
| 0.60 | 0.748 | 0.508 | 0.476 |
| 0.65 | 1.14 | 0.827 | 0.818 |
| 0.70 | 2.12 | 1.62 | 1.65 |
| 0.75 | 4.45 | 3.57 | 3.69 |
| 0.80 | 9.75 | 7.9 | 8.13 |
| 0.85 | 26.6 | 14.4 | 14.6 |

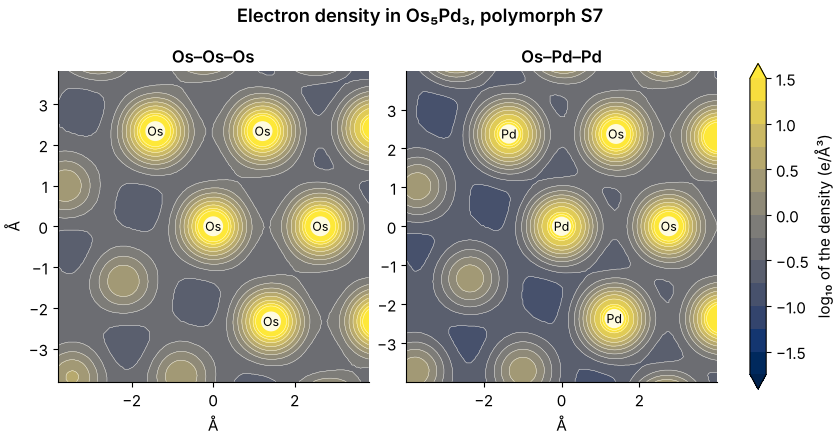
The density of all electrons in planes through Os–Os–Os and Os–Pd–Pd, with contours a quarter of a decade apart. Atoms within 0.35 Å of a plane are labelled.

The electron localisation function, ELF, is near 1 where electrons pair, 0.5 in a uniform gas, and near 0 between closed shells. It was found from the smooth valence orbitals on a grid of 16×16×216 points, so it is only qualitative near a nucleus, and means nothing inside the cores. These are its values along the same lines.

| Share | Os–Os | Os–Pd | Pd–Pd |
| --- | --- | --- | --- |
| 0.25 | 0.66 | 0.62 | 0.58 |
| 0.30 | 0.49 | 0.43 | 0.44 |
| 0.35 | 0.36 | 0.29 | 0.30 |
| 0.40 | 0.35 | 0.24 | 0.22 |
| 0.45 | 0.40 | 0.25 | 0.20 |
| 0.50 | 0.44 | 0.28 | 0.19 |
| 0.55 | 0.40 | 0.28 | 0.20 |
| 0.60 | 0.35 | 0.27 | 0.22 |
| 0.65 | 0.36 | 0.31 | 0.30 |
| 0.70 | 0.47 | 0.44 | 0.44 |
| 0.75 | 0.65 | 0.57 | 0.58 |

| Pair | Mean ELF where the density is least |
| --- | --- |
| Os–Os | 0.41 |
| Os–Pd | 0.28 |
| Pd–Pd | 0.19 |

Its maxima above 0.6 that lie over 0.45 Å from every nucleus mark bonding pairs, lone pairs, or the closed outer shell of an anion or a cation. One this close to a heavy atom can lie inside its core. In a void with almost no density the function is unreliable. This is the highest beside each site.

| Nearest site | ELF | Fractional position | Distance (Å) | Next nearest | Its distance (Å) |
| --- | --- | --- | --- | --- | --- |
| Pd1 | 0.68 | 0.500 0.750 0.523 | 0.54 | Pd1 | 2.41 |
| Pd2 | 0.67 | 0.875 0.062 0.653 | 0.55 | Pd3 | 2.28 |
| Pd3 | 0.67 | 0.812 0.500 0.412 | 0.51 | Pd1 | 2.36 |

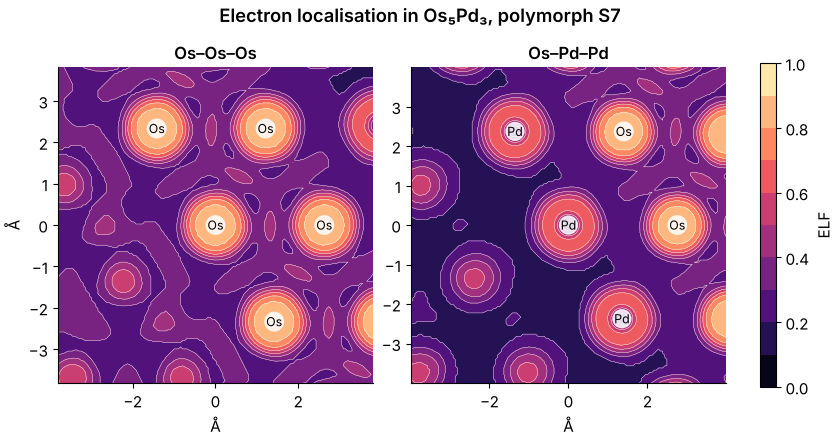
The electron localisation function of the valence electrons in planes through Os–Os–Os and Os–Pd–Pd. Atoms within 0.35 Å of a plane are labelled, and values inside their cores mean nothing. Any specks or ragged edges where the density is low are numerical noise.

VASP averages an electron's electrostatic energy in the smooth density over a small sphere round each nucleus. Between atoms of one element, a lower energy tends to bind the core electrons more tightly. It isn't a core level, which also feels exchange and correlation, and the true shape of the atom's own shells inside its sphere. So calculated core levels can split by more or less. These are VASP's values in eV, with the atoms in order of atomic number.

```
 average (electrostatic) potential at core
       1 -90.7816       2 -91.1621       3 -90.7706       4 -90.7769       5 -90.7560
       6 -91.1372       7 -93.1130       8 -93.1623       9 -93.0690      10 -93.1036
      11 -93.1828      12 -93.1160      13 -93.1125      14 -93.0834      15 -92.9928
      16 -92.9651
```

| Site | Energy at the core (eV) | Below the element's mean (eV) | Madelung potential of the Bader charges (V) |
| --- | --- | --- | --- |
| Pd1 | -90.779 | -0.12 | -5.81 |
| Pd2 | -91.150 | +0.25 | -2.56 |
| Pd3 | -90.763 | -0.13 | -5.23 |
| Os1 | -93.114 | +0.02 | +3.68 |
| Os2 | -93.173 | +0.08 | +3.03 |
| Os3 | -93.076 | -0.01 | +3.67 |
| Os4 | -93.108 | +0.02 | +3.56 |
| Os5 | -92.979 | -0.11 | +0.64 |

The Madelung potentials are Ewald sums over point charges at the other nuclei. A higher one binds electrons more tightly, but it leaves out the atom's own charge and the shapes of its neighbours, so it need not follow small shifts. Their energy, E = ½ Σ qV, is 0.03 eV per atom with the Bader charges.

## Vibrations at the zone centre, in DFT: polymorph S7 of Os5Pd3

### The relaxed cell

Frequencies are curvatures of the energy at its minimum, and a low one moves a lot with a small error in the structure. So the cell and the atoms were relaxed again with the settings that give the forces: r²SCAN+rVV10 in our DFT code, with projector-augmented waves up to 500 eV and a mesh of 15×15×1 k-points through Γ. All the runs here are without spin polarisation or spin–orbit coupling, so what follows holds for the unpolarised crystal only. Our DFT code's steps follow, between which the energy can also shift slightly as the basis follows the cell. The aim was forces under 0.004 eV/Å and stresses under 0.01 GPa.

| Step | Energy above the lowest (meV/atom) | Largest force component (eV/Å) | Pressure (GPa) |
| --- | --- | --- | --- |
| 1 | 0.164 | 0.0759 | -0.860 |
| 2 | 0.119 | 0.1206 | -0.052 |
| 3 | 0.002 | 0.0042 | -0.021 |
| 4 | 0.000 | 0.0012 | -0.003 |
| 5 | 0.000 | 0.0003 | 0.000 |

The volume went from 14.257 to 14.220 Å³ per atom. The total energy at rest is -9740.7657 eV per atom, which compares only with runs of the same build and settings. The space group is R-3m and the point group -3m. The primitive cell that it returned, averaged over that symmetry, has these vectors, as rows in Å. They fix the Cartesian axes x, y and z of every tensor below:

```
 -1.3639    2.3624    0.0000
  1.3639    2.3624    0.0000
  0.0000    1.5749  -35.3044
```

The conventional cell, to whose axes a, b and c the modes' labels refer, is:

```
  2.7279    0.0000    0.0000
 -1.3639    2.3624    0.0000
  0.0000    0.0000  105.9133
```

| Atom | Fractional coordinates in the primitive cell |
| --- | --- |
| Pd1 | 0.15595 0.15595 0.53215 |
| Pd2 | 0.11255 0.11255 0.66234 |
| Pd3 | 0.46772 0.46772 0.59684 |
| Pd4 | 0.84405 0.84405 0.46785 |
| Pd5 | 0.53228 0.53228 0.40316 |
| Pd6 | 0.88745 0.88745 0.33766 |
| Os1 | 0.65651 0.65651 0.03047 |
| Os2 | 0.26199 0.26199 0.21404 |
| Os3 | 0.61564 0.61564 0.15307 |
| Os4 | 0.30285 0.30285 0.09146 |
| Os5 | 0.73801 0.73801 0.78596 |
| Os6 | 0.34349 0.34349 0.96953 |
| Os7 | 0.69715 0.69715 0.90854 |
| Os8 | 0.38436 0.38436 0.84693 |
| Os9 | 0.42452 0.42452 0.72643 |
| Os10 | 0.57548 0.57548 0.27357 |

On the 15×15×1 k-mesh, r²SCAN+rVV10 gives this structure no gap. The levels are filled as a metal's, with a Gaussian smearing of 0.1 eV, and the frequencies can depend on both that width and the mesh. The response to an electric field wasn't calculated, as that is done here only for gaps above 0.3 eV.

### Displaced cells and force constants

Each atom that symmetry doesn't relate to an earlier one was moved by 0.015 Å, in as many directions as its site's symmetry needs, and in both senses unless symmetry turns one into the other. That takes 16 cells, where there would be 96 without symmetry. Our DFT code returned these energies in eV (at zero smearing) and forces along x, y and z in eV/Å, with the shifts in Å:

```
at rest; energy -155852.251255
Pd1 0.00000 -0.00098 0.00002
Pd2 0.00000 0.00056 -0.00010
Pd3 0.00000 -0.00066 0.00001
Pd4 0.00000 0.00098 -0.00002
Pd5 0.00000 0.00066 -0.00001
Pd6 0.00000 -0.00056 0.00010
Os1 0.00000 0.00108 -0.00005
Os2 0.00000 -0.00161 -0.00001
Os3 0.00000 -0.00041 0.00001
Os4 0.00000 0.00193 0.00001
Os5 0.00000 0.00161 0.00001
Os6 0.00000 -0.00108 0.00005
Os7 0.00000 -0.00193 -0.00001
Os8 0.00000 0.00041 -0.00001
Os9 0.00000 0.00065 0.00007
Os10 0.00000 -0.00065 -0.00007

Pd1 moved by 0.00000 0.00067 -0.01499; energy -155852.250160
Pd1 0.00000 -0.00222 0.15466
Pd2 0.00000 0.00058 -0.00280
Pd3 0.00000 -0.00009 -0.07635
Pd4 0.00000 0.00175 -0.07637
Pd5 0.00000 0.00050 0.00012
Pd6 0.00000 -0.00050 0.00071
Os1 0.00000 0.00106 -0.00001
Os2 0.00000 -0.00160 0.00041
Os3 0.00000 -0.00046 0.00014
Os4 0.00000 0.00198 -0.00011
Os5 0.00000 0.00152 -0.00077
Os6 0.00000 -0.00104 -0.00025
Os7 0.00000 -0.00198 0.00054
Os8 0.00000 0.00046 -0.00017
Os9 0.00000 0.00070 0.00125
Os10 0.00000 -0.00065 -0.00102

Pd1 moved by 0.00000 -0.00067 0.01499; energy -155852.250015
Pd1 0.00000 0.00026 -0.15454
Pd2 0.00000 0.00054 0.00260
Pd3 0.00000 -0.00117 0.07214
Pd4 0.00000 0.00015 0.08053
Pd5 0.00000 0.00082 -0.00021
Pd6 0.00000 -0.00062 -0.00057
Os1 0.00000 0.00110 -0.00009
Os2 0.00000 -0.00161 -0.00044
Os3 0.00000 -0.00035 -0.00012
Os4 0.00000 0.00189 0.00014
Os5 0.00000 0.00169 0.00078
Os6 0.00000 -0.00112 0.00033
Os7 0.00000 -0.00189 -0.00054
Os8 0.00000 0.00036 0.00013
Os9 0.00000 0.00060 -0.00107
Os10 0.00000 -0.00064 0.00092

Pd2 moved by 0.00000 0.00067 -0.01499; energy -155852.249957
Pd1 0.00000 -0.00094 -0.00268
Pd2 0.00000 -0.00072 0.17618
Pd3 0.00000 -0.00035 -0.06515
Pd4 0.00000 0.00096 0.00061
Pd5 0.00000 0.00063 -0.00007
Pd6 0.00000 -0.00052 0.00044
Os1 0.00000 0.00105 -0.00052
Os2 0.00000 -0.00164 0.00024
Os3 0.00000 -0.00046 -0.00021
Os4 0.00000 0.00191 0.00021
Os5 0.00000 0.00192 -0.02429
Os6 0.00000 -0.00100 0.00004
Os7 0.00000 -0.00187 0.00294
Os8 0.00000 0.00040 -0.00324
Os9 0.00000 0.00129 -0.08404
Os10 0.00000 -0.00066 -0.00047

Pd2 moved by 0.00000 -0.00067 0.01499; energy -155852.249917
Pd1 0.00000 -0.00103 0.00273
Pd2 0.00000 0.00177 -0.17400
Pd3 0.00000 -0.00100 0.06916
Pd4 0.00000 0.00101 -0.00067
Pd5 0.00000 0.00068 0.00004
Pd6 0.00000 -0.00060 -0.00026
Os1 0.00000 0.00111 0.00045
Os2 0.00000 -0.00158 -0.00026
Os3 0.00000 -0.00036 0.00022
Os4 0.00000 0.00196 -0.00017
Os5 0.00000 0.00131 0.02352
Os6 0.00000 -0.00116 -0.00002
Os7 0.00000 -0.00199 -0.00286
Os8 0.00000 0.00041 0.00321
Os9 0.00000 0.00010 0.07858
Os10 0.00000 -0.00064 0.00034

Pd3 moved by 0.00000 0.00067 -0.01499; energy -155852.250232
Pd1 0.00000 -0.00046 -0.07210
Pd2 0.00000 0.00086 -0.06930
Pd3 0.00000 -0.00145 0.14571
Pd4 0.00000 0.00089 0.00011
Pd5 0.00000 0.00070 0.00004
Pd6 0.00000 -0.00057 0.00005
Os1 0.00000 0.00103 -0.00022
Os2 0.00000 -0.00158 -0.00031
Os3 0.00000 -0.00037 0.00002
Os4 0.00000 0.00192 0.00015
Os5 0.00000 0.00163 -0.00056
Os6 0.00000 -0.00114 0.00001
Os7 0.00000 -0.00191 0.00035
Os8 0.00000 0.00043 -0.00003
Os9 0.00000 0.00064 -0.00424
Os10 0.00000 -0.00063 0.00032

Pd3 moved by 0.00000 -0.00067 0.01499; energy -155852.250093
Pd1 0.00000 -0.00159 0.07638
Pd2 0.00000 0.00031 0.06502
Pd3 0.00000 0.00015 -0.14560
Pd4 0.00000 0.00109 -0.00023
Pd5 0.00000 0.00061 -0.00010
Pd6 0.00000 -0.00054 0.00015
Os1 0.00000 0.00113 0.00014
Os2 0.00000 -0.00164 0.00029
Os3 0.00000 -0.00045 -0.00001
Os4 0.00000 0.00195 -0.00012
Os5 0.00000 0.00158 0.00054
Os6 0.00000 -0.00102 0.00005
Os7 0.00000 -0.00196 -0.00034
Os8 0.00000 0.00038 0.00002
Os9 0.00000 0.00066 0.00426
Os10 0.00000 -0.00066 -0.00045

Os1 moved by 0.00000 0.00067 -0.01499; energy -155852.248957
Pd1 0.00000 -0.00091 0.00006
Pd2 0.00000 0.00063 -0.00057
Pd3 0.00000 -0.00077 -0.00017
Pd4 0.00000 0.00092 -0.00031
Pd5 0.00000 0.00074 -0.00003
Pd6 0.00000 -0.00061 0.00015
Os1 0.00000 -0.00562 0.29860
Os2 0.00000 -0.00186 -0.02177
Os3 0.00000 -0.00031 -0.01427
Os4 0.00000 0.00513 -0.12686
Os5 0.00000 0.00176 0.00698
Os6 0.00000 0.00228 -0.11547
Os7 0.00000 -0.00170 -0.01454
Os8 0.00000 0.00012 -0.02214
Os9 0.00000 0.00050 0.00147
Os10 0.00000 -0.00029 0.00887

Os1 moved by 0.00000 -0.00067 0.01499; energy -155852.249075
Pd1 0.00000 -0.00104 -0.00002
Pd2 0.00000 0.00049 0.00039
Pd3 0.00000 -0.00055 0.00019
Pd4 0.00000 0.00103 0.00028
Pd5 0.00000 0.00059 0.00000
Pd6 0.00000 -0.00052 0.00010
Os1 0.00000 0.00781 -0.29883
Os2 0.00000 -0.00138 0.02170
Os3 0.00000 -0.00050 0.01422
Os4 0.00000 -0.00101 0.11522
Os5 0.00000 0.00149 -0.00704
Os6 0.00000 -0.00477 0.12759
Os7 0.00000 -0.00210 0.01428
Os8 0.00000 0.00067 0.02228
Os9 0.00000 0.00076 -0.00130
Os10 0.00000 -0.00098 -0.00905

Os2 moved by 0.00000 0.00067 -0.01499; energy -155852.248606
Pd1 0.00000 -0.00093 0.00044
Pd2 0.00000 0.00061 0.00014
Pd3 0.00000 -0.00070 -0.00027
Pd4 0.00000 0.00094 -0.00078
Pd5 0.00000 0.00068 -0.00055
Pd6 0.00000 -0.00028 -0.02387
Os1 0.00000 0.00110 -0.02167
Os2 0.00000 -0.00894 0.35051
Os3 0.00000 0.00280 -0.11795
Os4 0.00000 0.00219 -0.01513
Os5 0.00000 0.00152 -0.00004
Os6 0.00000 -0.00109 0.00711
Os7 0.00000 -0.00224 0.00334
Os8 0.00000 0.00052 -0.00282
Os9 0.00000 0.00080 0.00076
Os10 0.00000 0.00303 -0.17923

Os2 moved by 0.00000 -0.00067 0.01499; energy -155852.248648
Pd1 0.00000 -0.00104 -0.00040
Pd2 0.00000 0.00051 -0.00037
Pd3 0.00000 -0.00062 0.00033
Pd4 0.00000 0.00103 0.00077
Pd5 0.00000 0.00064 0.00056
Pd6 0.00000 -0.00083 0.02394
Os1 0.00000 0.00105 0.02177
Os2 0.00000 0.00576 -0.34762
Os3 0.00000 -0.00391 0.13018
Os4 0.00000 0.00171 0.01437
Os5 0.00000 0.00166 -0.00004
Os6 0.00000 -0.00104 -0.00689
Os7 0.00000 -0.00167 -0.00345
Os8 0.00000 0.00031 0.00285
Os9 0.00000 0.00052 -0.00053
Os10 0.00000 -0.00409 0.16453

Os3 moved by 0.00000 0.00067 -0.01499; energy -155852.249272
Pd1 0.00000 -0.00097 0.00015
Pd2 0.00000 0.00056 -0.00032
Pd3 0.00000 -0.00069 0.00002
Pd4 0.00000 0.00100 -0.00017
Pd5 0.00000 0.00061 -0.00004
Pd6 0.00000 -0.00051 -0.00310
Os1 0.00000 0.00097 -0.01433
Os2 0.00000 0.00204 -0.13023
Os3 0.00000 -0.00685 0.28339
Os4 0.00000 0.00478 -0.10118
Os5 0.00000 0.00160 -0.00280
Os6 0.00000 -0.00110 -0.02196
Os7 0.00000 -0.00179 0.00747
Os8 0.00000 0.00040 0.00307
Os9 0.00000 0.00065 0.00134
Os10 0.00000 -0.00068 -0.02133

Os3 moved by 0.00000 -0.00067 0.01499; energy -155852.248991
Pd1 0.00000 -0.00098 -0.00012
Pd2 0.00000 0.00057 0.00011
Pd3 0.00000 -0.00064 0.00000
Pd4 0.00000 0.00096 0.00013
Pd5 0.00000 0.00072 0.00002
Pd6 0.00000 -0.00061 0.00334
Os1 0.00000 0.00121 0.01417
Os2 0.00000 -0.00492 0.11791
Os3 0.00000 0.00598 -0.28107
Os4 0.00000 -0.00118 0.11113
Os5 0.00000 0.00161 0.00287
Os6 0.00000 -0.00104 0.02244
Os7 0.00000 -0.00209 -0.00758
Os8 0.00000 0.00042 -0.00319
Os9 0.00000 0.00064 -0.00121
Os10 0.00000 -0.00064 0.02104

Os4 moved by 0.00000 0.00067 -0.01499; energy -155852.249064
Pd1 0.00000 -0.00101 -0.00010
Pd2 0.00000 0.00052 0.00010
Pd3 0.00000 -0.00061 0.00014
Pd4 0.00000 0.00098 0.00053
Pd5 0.00000 0.00068 0.00034
Pd6 0.00000 -0.00056 0.00300
Os1 0.00000 0.00414 -0.11518
Os2 0.00000 -0.00139 -0.01451
Os3 0.00000 0.00282 -0.11127
Os4 0.00000 -0.00420 0.28687
Os5 0.00000 0.00149 0.00337
Os6 0.00000 -0.00106 -0.01436
Os7 0.00000 -0.00214 -0.02356
Os8 0.00000 0.00057 0.00754
Os9 0.00000 0.00077 -0.00355
Os10 0.00000 -0.00100 -0.01936

Os4 moved by 0.00000 -0.00067 0.01499; energy -155852.249120
Pd1 0.00000 -0.00096 0.00015
Pd2 0.00000 0.00061 -0.00027
Pd3 0.00000 -0.00072 -0.00013
Pd4 0.00000 0.00098 -0.00056
Pd5 0.00000 0.00064 -0.00035
Pd6 0.00000 -0.00056 -0.00279
Os1 0.00000 -0.00225 0.12687
Os2 0.00000 -0.00183 0.01497
Os3 0.00000 -0.00336 0.10103
Os4 0.00000 0.00808 -0.28843
Os5 0.00000 0.00173 -0.00342
Os6 0.00000 -0.00111 0.01448
Os7 0.00000 -0.00170 0.02355
Os8 0.00000 0.00024 -0.00752
Os9 0.00000 0.00051 0.00372
Os10 0.00000 -0.00031 0.01871

Os9 moved by 0.00000 0.00067 -0.01499; energy -155852.249164
Pd1 0.00000 -0.00098 0.00114
Pd2 0.00000 0.00109 -0.07899
Pd3 0.00000 -0.00066 -0.00419
Pd4 0.00000 0.00092 -0.00099
Pd5 0.00000 0.00079 0.00037
Pd6 0.00000 -0.00062 -0.00030
Os1 0.00000 0.00116 0.00135
Os2 0.00000 -0.00147 0.00064
Os3 0.00000 -0.00044 0.00127
Os4 0.00000 0.00214 -0.00356
Os5 0.00000 0.00533 -0.17938
Os6 0.00000 -0.00099 0.00884
Os7 0.00000 -0.00218 -0.01872
Os8 0.00000 0.00033 -0.02139
Os9 0.00000 -0.00359 0.29474
Os10 0.00000 -0.00082 -0.00084

Os9 moved by 0.00000 -0.00067 0.01499; energy -155852.248965
Pd1 0.00000 -0.00100 -0.00117
Pd2 0.00000 -0.00007 0.08358
Pd3 0.00000 -0.00066 0.00430
Pd4 0.00000 0.00106 0.00095
Pd5 0.00000 0.00052 -0.00041
Pd6 0.00000 -0.00049 0.00051
Os1 0.00000 0.00098 -0.00145
Os2 0.00000 -0.00172 -0.00064
Os3 0.00000 -0.00039 -0.00128
Os4 0.00000 0.00175 0.00370
Os5 0.00000 -0.00180 0.16433
Os6 0.00000 -0.00116 -0.00906
Os7 0.00000 -0.00171 0.01936
Os8 0.00000 0.00048 0.02098
Os9 0.00000 0.00469 -0.28433
Os10 0.00000 -0.00049 0.00065
```

The force constants are Φ(iα, jβ) = −ΔF(jβ)/Δu(iα), with the forces at rest taken off. In the first cell the force on Pd1 changes by -0.15455 eV/Å along its shift, so its spring that way is 0.15455/0.015 = 10.303 eV/Å² from this one sense. The two senses are averaged, and symmetry supplies the other atoms.

An exact Φ is symmetric, and each row sums to zero over the atoms, since moving the whole crystal costs nothing. The raw one is asymmetric by 0.069 eV/Å² in root mean square and 0.4 at most, and its sums miss zero by up to 0.0013. Both faults were taken out. That repair, weighted by the masses and applied to a mode's eigenvector, measures the mode's noise, which is taken as no less than the root-mean-square asymmetry divided by the mode's mean mass, weighted by the squared displacements. For the lowest mode its size is 0.000682 eV/Å²/amu, which is worth 521.47 × √0.000682 = 13.6 cm⁻¹. A mode whose frequency is under its own noise can't be told from zero.

Each site's own block of Φ gives the springs that hold it when all other atoms stand still, and the frequencies at which it would rattle alone:

| Site | Atoms | Principal springs (eV/Å²) | Lone frequencies (cm⁻¹) |
| --- | --- | --- | --- |
| Pd1 | 2 | 1.85 1.85 10.32 | 69 69 162 |
| Pd2 | 2 | 1.86 1.86 11.68 | 69 69 173 |
| Pd3 | 2 | 1.20 1.20 9.72 | 55 55 158 |
| Os1 | 2 | 10.04 10.04 19.93 | 120 120 169 |
| Os2 | 2 | 11.00 11.00 23.29 | 125 125 182 |
| Os3 | 2 | 9.60 9.60 18.83 | 117 117 164 |
| Os4 | 2 | 9.18 9.18 19.20 | 115 115 166 |
| Os9 | 2 | 6.20 6.20 19.32 | 94 94 166 |

### The modes

Dividing Φ by the square roots of the two masses gives the dynamical matrix, whose eigenvalues are the squared frequencies. Three are the crystal's rigid translations, which leaves 45 optical modes. The matrix was first split by the point group's representations, so that each mode has a label however close two frequencies lie. By symmetry the optical modes are 8A1g + 8Eg, allowed in Raman spectra alone; 7A2u + 7Eu, allowed in infrared spectra alone.

For the highest mode the eigenvalue is 0.1959 eV/Å²/amu, and 521.47 × √0.1959 = 230.8 cm⁻¹. The number of atoms that take part is the inverse of the sum of the squares of their shares of the kinetic energy.

| Mode | cm⁻¹ | THz | Symmetry | Allowed in | Atoms taking part | Kinetic energy and motion |
| --- | --- | --- | --- | --- | --- | --- |
| 1 | 21.9 | 0.66 | Eu | infrared | 5.8 | Pd 79%, Os 21% |
| 2 | 27.0 | 0.81 | Eg | Raman | 10.4 | Os 72%, Pd 28% |
| 3 | 42.9 | 1.29 | Eg | Raman | 4.0 | Pd 84%, Os 16% |
| 4 | 50.1 | 1.50 | Eu | infrared | 11.0 | Os 63%, Pd 37% |
| 5 | 51.4 | 1.54 | A1g | Raman | 9.8 | Os 78%, Pd 22% |
| 6 | 57.1 | 1.71 | A2u | infrared | 7.6 | Pd 70%, Os 30% |
| 7 | 63.5 | 1.90 | Eu | infrared | 5.8 | Pd 78%, Os 22% |
| 8 | 69.5 | 2.08 | Eg | Raman | 7.7 | Os 55%, Pd 45% |
| 9 | 75.2 | 2.25 | Eu | infrared | 4.3 | Pd 78%, Os 22% |
| 10 | 82.3 | 2.47 | Eg | Raman | 7.6 | Os 55%, Pd 45% |
| 11 | 95.1 | 2.85 | Eg | Raman | 3.1 | Pd 99% |
| 12 | 98.9 | 2.97 | Eu | infrared | 7.1 | Os 97% |
| 13 | 99.8 | 2.99 | A2u | infrared | 10.2 | Os 77%, Pd 23% |
| 14 | 109.4 | 3.28 | A1g | Raman | 7.8 | Pd 68%, Os 32% |
| 15 | 121.6 | 3.64 | Eg | Raman | 9.5 | Os 100% |
| 16 | 140.3 | 4.21 | Eu | infrared | 6.9 | Os 100% |
| 17 | 143.2 | 4.29 | A1g | Raman | 10.4 | Os 76%, Pd 24% |
| 18 | 152.9 | 4.58 | A2u | infrared | 10.3 | Pd 59%, Os 41% |
| 19 | 155.7 | 4.67 | Eg | Raman | 5.9 | Os 100% |
| 20 | 161.3 | 4.83 | Eg | Raman | 4.8 | Os 100% |
| 21 | 162.2 | 4.86 | Eu | infrared | 6.4 | Os 100% |
| 22 | 174.3 | 5.23 | A2u | infrared | 11.2 | Os 70%, Pd 30% |
| 23 | 178.3 | 5.34 | A1g | Raman | 8.9 | Os 85% |
| 24 | 190.1 | 5.70 | A2u | infrared | 5.8 | Os 96% |
| 25 | 193.1 | 5.79 | A1g | Raman | 7.8 | Pd 65%, Os 35% |
| 26 | 207.6 | 6.22 | A2u | infrared | 6.5 | Pd 81%, Os 19% |
| 27 | 212.8 | 6.38 | A1g | Raman | 8.6 | Os 92% |
| 28 | 221.4 | 6.64 | A1g | Raman | 5.4 | Pd 94% |
| 29 | 227.4 | 6.82 | A2u | infrared | 6.1 | Os 93% |
| 30 | 230.8 | 6.92 | A1g | Raman | 9.4 | Os 96% |

The eigenvectors of the lowest and highest modes follow, weighted by mass and of unit length, with one partner of any degenerate set:

| Atom | 22 cm⁻¹ (Eu) | 27 cm⁻¹ (Eg) | 43 cm⁻¹ (Eg) | 227 cm⁻¹ (A2u) | 231 cm⁻¹ (A1g) |
| --- | --- | --- | --- | --- | --- |
| Pd1 | -0.451 -0.230 0.000 | 0.072 0.031 0.000 | -0.193 0.171 0.000 | 0.000 0.000 0.023 | 0.000 0.000 0.045 |
| Pd2 | -0.056 -0.028 0.000 | 0.276 0.119 0.000 | -0.072 0.064 0.000 | 0.000 0.000 0.167 | 0.000 0.000 0.118 |
| Pd3 | -0.326 -0.166 0.000 | 0.190 0.082 0.000 | -0.439 0.388 0.000 | 0.000 0.000 -0.076 | 0.000 0.000 -0.062 |
| Pd4 | -0.451 -0.230 0.000 | -0.072 -0.031 0.000 | 0.193 -0.171 0.000 | 0.000 0.000 0.023 | 0.000 0.000 -0.045 |
| Pd5 | -0.326 -0.166 0.000 | -0.190 -0.082 0.000 | 0.439 -0.388 0.000 | 0.000 0.000 -0.076 | 0.000 0.000 0.062 |
| Pd6 | -0.056 -0.028 0.000 | -0.276 -0.119 0.000 | 0.072 -0.064 0.000 | 0.000 0.000 0.167 | 0.000 0.000 -0.118 |
| Os1 | 0.171 0.087 0.000 | -0.058 -0.025 0.000 | -0.023 0.020 0.000 | 0.000 0.000 -0.054 | 0.000 0.000 0.303 |
| Os2 | 0.097 0.050 0.000 | -0.313 -0.135 0.000 | -0.120 0.106 0.000 | 0.000 0.000 0.480 | 0.000 0.000 -0.408 |
| Os3 | 0.128 0.065 0.000 | -0.254 -0.109 0.000 | -0.111 0.098 0.000 | 0.000 0.000 -0.253 | 0.000 0.000 0.261 |
| Os4 | 0.154 0.078 0.000 | -0.163 -0.070 0.000 | -0.077 0.068 0.000 | 0.000 0.000 0.130 | 0.000 0.000 -0.242 |
| Os5 | 0.097 0.050 0.000 | 0.313 0.135 0.000 | 0.120 -0.106 0.000 | 0.000 0.000 0.480 | 0.000 0.000 0.408 |
| Os6 | 0.171 0.087 0.000 | 0.058 0.025 0.000 | 0.023 -0.020 0.000 | 0.000 0.000 -0.054 | 0.000 0.000 -0.303 |
| Os7 | 0.154 0.078 0.000 | 0.163 0.070 0.000 | 0.077 -0.068 0.000 | 0.000 0.000 0.130 | 0.000 0.000 0.242 |
| Os8 | 0.128 0.065 0.000 | 0.254 0.109 0.000 | 0.111 -0.098 0.000 | 0.000 0.000 -0.253 | 0.000 0.000 -0.261 |
| Os9 | 0.073 0.037 0.000 | 0.335 0.144 0.000 | 0.112 -0.099 0.000 | 0.000 0.000 -0.389 | 0.000 0.000 -0.309 |
| Os10 | 0.073 0.037 0.000 | -0.335 -0.144 0.000 | -0.112 0.099 0.000 | 0.000 0.000 -0.389 | 0.000 0.000 0.309 |

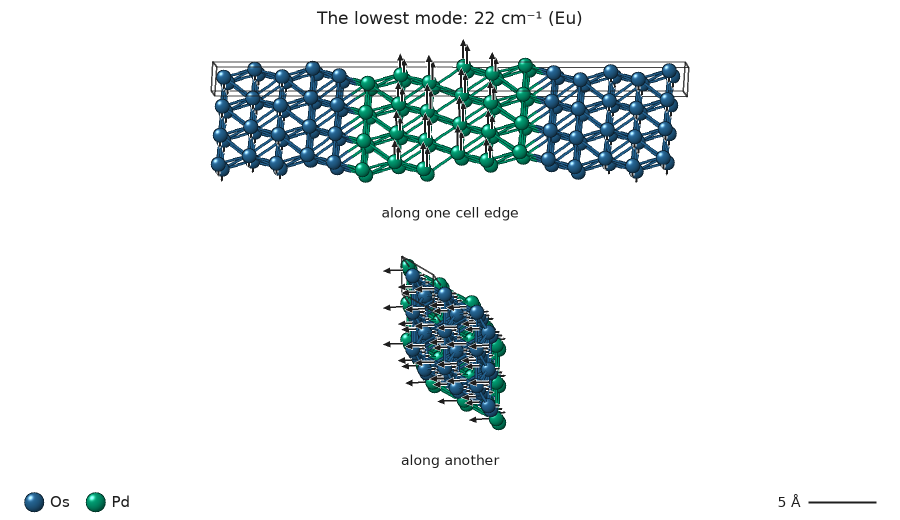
The lowest mode of polymorph S7 of Os5Pd3, at 22 cm⁻¹ (Eu). Its kinetic energy and motion: Pd 79%, Os 21%. One of its partners is drawn. The arrows give the atoms' displacements, much enlarged and seen along two edges of the cell. Those under 15% of the largest are left out.

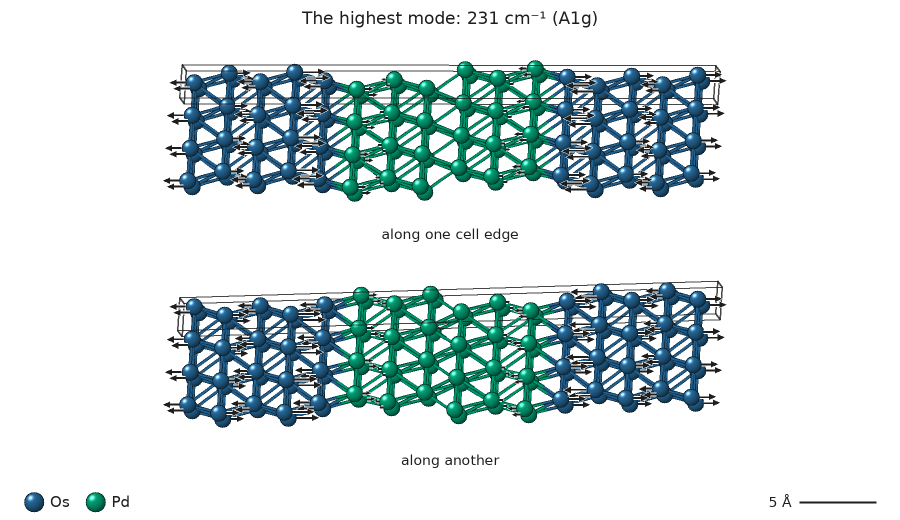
The highest mode of polymorph S7 of Os5Pd3, at 231 cm⁻¹ (A1g). Its kinetic energy and motion: Os 96%. The arrows give the atoms' displacements, much enlarged and seen along two edges of the cell. Those under 15% of the largest are left out.

### Convergence and error bars

To test the settings, a mode was frozen in, by 0.03 Å for the atom that moves most, in both senses. The table has its normal coordinate Q in Å √amu, and the returned forces projected on it, in eV/(Å √amu). The frequency is 521.47 times the root of (F₋ − F₊)/2Q.

| Mode | k-mesh | Cutoff (eV) | Q | F₊ | F₋ | cm⁻¹ |
| --- | --- | --- | --- | --- | --- | --- |
| 22 cm⁻¹ (Eu) | 15×15×1 | 500 | 0.61116 | -0.001076 | 0.001076 | 21.88 |
| 22 cm⁻¹ (Eu) | 22×22×2 | 500 | 0.61116 | -0.001089 | 0.001089 | 22.02 |
| 22 cm⁻¹ (Eu) | 15×15×1 | 650 | 0.61116 | -0.001076 | 0.001076 | 21.88 |
| 231 cm⁻¹ (A1g) | 15×15×1 | 500 | 1.01469 | -0.203505 | 0.195277 | 231.16 |
| 231 cm⁻¹ (A1g) | 22×22×2 | 500 | 1.01469 | -0.201121 | 0.189472 | 228.78 |
| 231 cm⁻¹ (A1g) | 15×15×1 | 650 | 1.01469 | -0.203403 | 0.195282 | 231.13 |

So the mode at 22 cm⁻¹ (Eu) moves by 0.14 for the finer mesh, 0.00 for the higher cutoff, 0.03 for freezing the mode in place of single atoms and 3.90 for the noise in the force constants, which add in quadrature to ±4.0 cm⁻¹.

So the mode at 231 cm⁻¹ (A1g) moves by 2.39 for the finer mesh, 0.03 for the higher cutoff, 0.37 for freezing the mode in place of single atoms and 0.22 for the noise in the force constants, which add in quadrature to ±2.5 cm⁻¹.

The error bars are numerical, and rounded up. They leave out the functional's own error, which is usually the larger, and all effects of temperature.

### Against the learned potential

The search for structures calculated the same modes in its learned interatomic potential, which is neither PET-MAD nor PET-OMat, and returned the frequencies in the last column.

| Place | DFT (cm⁻¹) | Potential (cm⁻¹) |
| --- | --- | --- |
| 1 | 22 | 24 |
| 2 | 22 | 24 |
| 3 | 27 | 25 |
| 4 | 27 | 25 |
| 5 | 43 | 46 |
| 6 | 43 | 46 |
| 7 | 50 | 49 |
| 8 | 50 | 49 |
| 9 | 51 | 50 |
| 10 | 57 | 57 |
| 11 | 63 | 67 |
| 12 | 63 | 67 |
| 13 | 69 | 70 |
| 14 | 69 | 70 |
| 15 | 75 | 82 |
| 16 | 75 | 82 |
| 17 | 82 | 85 |
| 18 | 82 | 85 |
| 19 | 95 | 96 |
| 20 | 95 | 96 |
| 21 | 99 | 98 |
| 22 | 99 | 99 |
| 23 | 100 | 99 |
| 24 | 109 | 109 |
| 25 | 122 | 117 |
| 26 | 122 | 117 |
| 27 | 140 | 137 |
| 28 | 140 | 137 |
| 29 | 143 | 141 |
| 30 | 153 | 151 |
| 31 | 156 | 153 |
| 32 | 156 | 153 |
| 33 | 161 | 159 |
| 34 | 161 | 159 |
| 35 | 162 | 165 |
| 36 | 162 | 165 |
| 37 | 174 | 173 |
| 38 | 178 | 177 |
| 39 | 190 | 189 |
| 40 | 193 | 194 |
| 41 | 208 | 209 |
| 42 | 213 | 211 |
| 43 | 221 | 221 |
| 44 | 227 | 223 |
| 45 | 231 | 227 |

Paired in order of frequency, the learned potential's 45 optical modes differ from DFT's by 3 cm⁻¹ in root mean square, and by 7 at most. Above 100 cm⁻¹ the potential is 1.1% lower at the median. Its lowest is 24 cm⁻¹ and its highest 227. Each method is on its own relaxed cell.

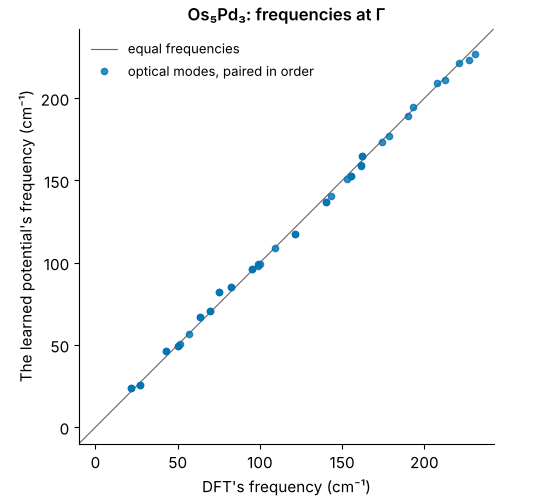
The optical frequencies at Γ of polymorph S7 of Os5Pd3, in the learned potential against DFT, paired in order of frequency and not by symmetry. An imaginary frequency is drawn as negative.


```
Our DFT code, r²SCAN+rVV10, a relaxation of the cell and the atoms: 16 atoms (R-3m at rest), 15×15×1 k-points, 500 eV, 5 s on one NVIDIA H100 GPU
Our DFT code, r²SCAN+rVV10, the forces and stress at rest: 16 atoms (R-3m at rest), 15×15×1 k-points, 500 eV, 3 s on one NVIDIA H100 GPU
Our DFT code, r²SCAN+rVV10, the forces of a displaced cell: 16 atoms (R-3m at rest), 15×15×1 k-points, 500 eV, 4 s (median of 16 runs) on one NVIDIA H100 GPU
Our DFT code, r²SCAN+rVV10, the forces of a frozen mode: 16 atoms (R-3m at rest), 15×15×1 k-points, 500 eV, 4 s (median of 4 runs) on one NVIDIA H100 GPU
Our DFT code, r²SCAN+rVV10, the forces of a frozen mode: 16 atoms (R-3m at rest), 22×22×2 k-points, 500 eV, 8 s (median of 4 runs) on one NVIDIA H100 GPU
Our DFT code, r²SCAN+rVV10, the forces of a frozen mode: 16 atoms (R-3m at rest), 15×15×1 k-points, 650 eV, 4 s (median of 4 runs) on one NVIDIA H100 GPU
```

### Limits

Only Γ was calculated, so these modes say nothing of distortions that enlarge the cell. They are harmonic, at 0 K.

## The vibrations under pressure: polymorph S7 of Os5Pd3

The modes are from r²SCAN+rVV10, in our DFT code. The log of the vibrations tells of the occupations.

Pressure shortens bonds and usually raises their frequencies, and a mode that falls instead may point to a coming distortion. The elastic constants and the atoms' shifts under strain, from strained cells, gave the cell and the atoms for a small pressure of each sign. Each of those cells then had its force constants calculated as the relaxed one had, by displacements of 0.015 Å in r²SCAN+rVV10, in our DFT code.

The relaxed cell was strained in each of the six ways, in both senses, with the atoms held at their fractional places. The stress in GPa, positive in tension, and the forces in eV/Å are from r²SCAN+rVV10 on a mesh of 16×16×1 k-points. Shears are engineering strains, and tensors are listed as xx, yy, zz, yz, xz and xy. Our DFT code returned:

```
strain xx +1%
stress 5.7109 2.0471 2.1109 0.0954 0.0000 0.0000
Pd1 0.00000 0.00136 0.01163
Pd2 0.00000 -0.01938 -0.05355
Pd3 0.00000 0.01728 0.00677
Pd4 0.00000 -0.00136 -0.01163
Pd5 0.00000 -0.01728 -0.00677
Pd6 0.00000 0.01938 0.05355
Os1 0.00000 0.03859 -0.00314
Os2 0.00000 -0.04807 0.04050
Os3 0.00000 0.02932 0.03893
Os4 0.00000 -0.04380 -0.01967
Os5 0.00000 0.04807 -0.04050
Os6 0.00000 -0.03859 0.00314
Os7 0.00000 0.04380 0.01967
Os8 0.00000 -0.02932 -0.03893
Os9 0.00000 -0.02353 0.04907
Os10 0.00000 0.02353 -0.04907

strain xx -1%
stress -6.5717 -2.3232 -1.6892 -0.1430 0.0000 0.0000
Pd1 0.00000 -0.00071 0.00491
Pd2 0.00000 0.02386 -0.03487
Pd3 0.00000 -0.02485 -0.00726
Pd4 0.00000 0.00071 -0.00491
Pd5 0.00000 0.02485 0.00726
Pd6 0.00000 -0.02386 0.03487
Os1 0.00000 -0.03934 -0.00433
Os2 0.00000 0.05451 0.04938
Os3 0.00000 -0.03503 0.04371
Os4 0.00000 0.04671 -0.01288
Os5 0.00000 -0.05451 -0.04938
Os6 0.00000 0.03934 0.00433
Os7 0.00000 -0.04671 0.01288
Os8 0.00000 0.03503 -0.04371
Os9 0.00000 0.02751 0.12829
Os10 0.00000 -0.02751 -0.12829

strain yy +1%
stress 1.9820 5.7774 2.1065 -0.1286 0.0000 0.0000
Pd1 0.00000 -0.00066 0.01179
Pd2 0.00000 0.02298 -0.05343
Pd3 0.00000 -0.02360 0.00647
Pd4 0.00000 0.00066 -0.01179
Pd5 0.00000 0.02360 -0.00647
Pd6 0.00000 -0.02298 0.05343
Os1 0.00000 -0.03589 -0.00185
Os2 0.00000 0.05012 0.03950
Os3 0.00000 -0.03149 0.03975
Os4 0.00000 0.04418 -0.02061
Os5 0.00000 -0.05012 -0.03950
Os6 0.00000 0.03589 0.00185
Os7 0.00000 -0.04418 0.02061
Os8 0.00000 0.03149 -0.03975
Os9 0.00000 0.02602 0.04831
Os10 0.00000 -0.02602 -0.04831

strain yy -1%
stress -2.3935 -6.5111 -1.6781 0.0994 0.0000 0.0000
Pd1 0.00000 0.00153 0.00472
Pd2 0.00000 -0.02123 -0.03479
Pd3 0.00000 0.01808 -0.00710
Pd4 0.00000 -0.00153 -0.00472
Pd5 0.00000 -0.01808 0.00710
Pd6 0.00000 0.02123 0.03479
Os1 0.00000 0.04098 -0.00644
Os2 0.00000 -0.05109 0.05081
Os3 0.00000 0.03343 0.04284
Os4 0.00000 -0.04788 -0.01156
Os5 0.00000 0.05109 -0.05081
Os6 0.00000 -0.04098 0.00644
Os7 0.00000 0.04788 0.01156
Os8 0.00000 -0.03343 -0.04284
Os9 0.00000 -0.02352 0.12910
Os10 0.00000 0.02352 -0.12910

strain zz +1%
stress 1.6956 1.7102 6.7803 -0.0211 0.0000 0.0000
Pd1 0.00000 0.00031 0.00615
Pd2 0.00000 0.00094 -0.12562
Pd3 0.00000 -0.00311 -0.00550
Pd4 0.00000 -0.00031 -0.00615
Pd5 0.00000 0.00311 0.00550
Pd6 0.00000 -0.00094 0.12562
Os1 0.00000 -0.00013 -0.00584
Os2 0.00000 0.00217 0.00855
Os3 0.00000 -0.00094 0.02154
Os4 0.00000 -0.00078 0.01532
Os5 0.00000 -0.00217 -0.00855
Os6 0.00000 0.00013 0.00584
Os7 0.00000 0.00078 -0.01532
Os8 0.00000 0.00094 -0.02154
Os9 0.00000 0.00218 -0.10879
Os10 0.00000 -0.00218 0.10879

strain zz -1%
stress -2.1298 -2.0986 -6.7473 -0.0163 0.0000 0.0000
Pd1 0.00000 0.00030 0.01058
Pd2 0.00000 0.00219 0.04327
Pd3 0.00000 -0.00338 0.00653
Pd4 0.00000 -0.00030 -0.01058
Pd5 0.00000 0.00338 -0.00653
Pd6 0.00000 -0.00219 -0.04327
Os1 0.00000 0.00158 0.00015
Os2 0.00000 0.00090 0.08891
Os3 0.00000 -0.00124 0.06399
Os4 0.00000 0.00015 -0.04992
Os5 0.00000 -0.00090 -0.08891
Os6 0.00000 -0.00158 -0.00015
Os7 0.00000 -0.00015 0.04992
Os8 0.00000 0.00124 -0.06399
Os9 0.00000 0.00084 0.29964
Os10 0.00000 -0.00084 -0.29964

strain yz +2%
stress 0.0938 -0.4110 0.0081 3.6762 0.0000 0.0000
Pd1 0.00000 0.00214 0.00823
Pd2 0.00000 -0.05948 -0.03937
Pd3 0.00000 -0.00129 -0.00194
Pd4 0.00000 -0.00214 -0.00823
Pd5 0.00000 0.00129 0.00194
Pd6 0.00000 0.05948 0.03937
Os1 0.00000 0.01300 -0.00649
Os2 0.00000 -0.04805 0.04318
Os3 0.00000 -0.00786 0.04382
Os4 0.00000 0.01949 -0.01731
Os5 0.00000 0.04805 -0.04318
Os6 0.00000 -0.01300 0.00649
Os7 0.00000 -0.01949 0.01731
Os8 0.00000 0.00786 -0.04382
Os9 0.00000 -0.18530 0.09580
Os10 0.00000 0.18530 -0.09580

strain yz -2%
stress -0.3851 0.0501 0.0206 -3.6817 0.0000 0.0000
Pd1 0.00000 -0.00124 0.00823
Pd2 0.00000 0.05283 -0.03985
Pd3 0.00000 0.00107 -0.00001
Pd4 0.00000 0.00124 -0.00823
Pd5 0.00000 -0.00107 0.00001
Pd6 0.00000 -0.05283 0.03985
Os1 0.00000 0.01467 -0.00647
Os2 0.00000 0.02688 0.04157
Os3 0.00000 0.03168 0.04592
Os4 0.00000 -0.04497 -0.01880
Os5 0.00000 -0.02688 -0.04157
Os6 0.00000 -0.01467 0.00647
Os7 0.00000 0.04497 0.01880
Os8 0.00000 -0.03168 -0.04592
Os9 0.00000 0.18367 0.09474
Os10 0.00000 -0.18367 -0.09474

strain xz +2%
stress -0.2077 -0.1197 0.0146 -0.0348 3.6827 0.2399
Pd1 0.00195 0.00047 0.00817
Pd2 -0.05509 0.00671 -0.03951
Pd3 -0.00160 -0.00665 -0.00107
Pd4 -0.00195 -0.00047 -0.00817
Pd5 0.00160 0.00665 0.00107
Pd6 0.05509 -0.00671 0.03951
Os1 -0.00039 -0.01201 -0.00654
Os2 -0.03940 0.01327 0.04258
Os3 -0.01941 -0.01409 0.04468
Os4 0.03237 0.01193 -0.01786
Os5 0.03940 -0.01327 -0.04258
Os6 0.00039 0.01201 0.00654
Os7 -0.03237 -0.01193 0.01786
Os8 0.01941 0.01409 -0.04468
Os9 -0.18603 0.00340 0.09531
Os10 0.18603 -0.00340 -0.09531

strain xz -2%
stress -0.2077 -0.1197 0.0146 -0.0348 -3.6827 -0.2399
Pd1 -0.00195 0.00047 0.00817
Pd2 0.05509 0.00671 -0.03951
Pd3 0.00160 -0.00665 -0.00107
Pd4 0.00195 -0.00047 -0.00817
Pd5 -0.00160 0.00665 0.00107
Pd6 -0.05509 -0.00671 0.03951
Os1 0.00039 -0.01201 -0.00654
Os2 0.03940 0.01327 0.04258
Os3 0.01941 -0.01409 0.04468
Os4 -0.03237 0.01193 -0.01786
Os5 -0.03940 -0.01327 -0.04258
Os6 -0.00039 0.01201 0.00654
Os7 0.03237 -0.01193 0.01786
Os8 -0.01941 0.01409 -0.04468
Os9 0.18603 0.00340 0.09531
Os10 -0.18603 -0.00340 -0.09531

strain xy +2%
stress -0.2273 -0.3741 0.2436 -0.0194 0.2350 3.9865
Pd1 0.00134 0.00018 0.00816
Pd2 -0.04468 0.00148 -0.04140
Pd3 0.04271 -0.00351 -0.00051
Pd4 -0.00134 -0.00018 -0.00816
Pd5 -0.04271 0.00351 0.00051
Pd6 0.04468 -0.00148 0.04140
Os1 0.07164 -0.00094 -0.00427
Os2 -0.09541 0.00225 0.04279
Os3 0.06076 -0.00242 0.04141
Os4 -0.08454 0.00008 -0.01614
Os5 0.09541 -0.00225 -0.04279
Os6 -0.07164 0.00094 0.00427
Os7 0.08454 -0.00008 0.01614
Os8 -0.06076 0.00242 -0.04141
Os9 -0.04433 0.00119 0.08484
Os10 0.04433 -0.00119 -0.08484

strain xy -2%
stress -0.2274 -0.3741 0.2436 -0.0194 -0.2350 -3.9865
Pd1 -0.00134 0.00018 0.00816
Pd2 0.04468 0.00148 -0.04141
Pd3 -0.04271 -0.00351 -0.00051
Pd4 0.00134 -0.00018 -0.00816
Pd5 0.04271 0.00351 0.00051
Pd6 -0.04468 -0.00148 0.04141
Os1 -0.07164 -0.00094 -0.00427
Os2 0.09541 0.00225 0.04279
Os3 -0.06076 -0.00242 0.04141
Os4 0.08454 0.00008 -0.01613
Os5 -0.09541 -0.00225 -0.04279
Os6 0.07164 0.00094 0.00427
Os7 -0.08454 -0.00008 0.01613
Os8 0.06076 0.00242 -0.04141
Os9 0.04433 0.00119 0.08484
Os10 -0.04433 -0.00119 -0.08484
```

### The squeezed cell

Its vectors, as rows in Å, are:

```
 -1.3592    2.3541    0.0000
  1.3592    2.3541    0.0000
  0.0000    1.5694  -35.1282
```

It returned this stress in GPa, positive in tension:

```
-3.8171   0.0000   0.0000
 0.0000  -3.8337  -0.0123
 0.0000  -0.0123  -3.8768
```

So its pressure is +3.8426 GPa from the relaxed cell's -0.0001, at a volume -1.20% from it. The largest force left on an atom is 4.5 meV/Å. Its displaced cells returned these forces in eV/Å, with the shifts in Å:

```
at rest
Pd1 0.00000 -0.00109 -0.00053
Pd2 0.00000 0.00070 -0.00173
Pd3 0.00000 -0.00054 0.00011
Pd4 0.00000 0.00109 0.00053
Pd5 0.00000 0.00054 -0.00011
Pd6 0.00000 -0.00070 0.00173
Os1 0.00000 0.00127 -0.00124
Os2 0.00000 -0.00172 0.00057
Os3 0.00000 -0.00027 -0.00322
Os4 0.00000 0.00193 0.00282
Os5 0.00000 0.00172 -0.00057
Os6 0.00000 -0.00127 0.00124
Os7 0.00000 -0.00193 -0.00282
Os8 0.00000 0.00027 0.00322
Os9 0.00000 0.00071 -0.00447
Os10 0.00000 -0.00071 0.00447

Pd1 moved by 0.00000 0.00067 -0.01499
Pd1 0.00000 -0.00248 0.17025
Pd2 0.00000 0.00072 -0.00472
Pd3 0.00000 0.00010 -0.08439
Pd4 0.00000 0.00195 -0.08381
Pd5 0.00000 0.00036 0.00006
Pd6 0.00000 -0.00063 0.00250
Os1 0.00000 0.00125 -0.00120
Os2 0.00000 -0.00171 0.00101
Os3 0.00000 -0.00033 -0.00309
Os4 0.00000 0.00198 0.00269
Os5 0.00000 0.00162 -0.00141
Os6 0.00000 -0.00123 0.00091
Os7 0.00000 -0.00198 -0.00221
Os8 0.00000 0.00032 0.00305
Os9 0.00000 0.00076 -0.00311
Os10 0.00000 -0.00071 0.00346

Pd1 moved by 0.00000 -0.00067 0.01499
Pd1 0.00000 0.00030 -0.17118
Pd2 0.00000 0.00067 0.00125
Pd3 0.00000 -0.00111 0.08010
Pd4 0.00000 0.00016 0.08931
Pd5 0.00000 0.00072 -0.00034
Pd6 0.00000 -0.00076 0.00091
Os1 0.00000 0.00129 -0.00129
Os2 0.00000 -0.00172 0.00013
Os3 0.00000 -0.00021 -0.00337
Os4 0.00000 0.00188 0.00296
Os5 0.00000 0.00181 0.00025
Os6 0.00000 -0.00131 0.00156
Os7 0.00000 -0.00188 -0.00341
Os8 0.00000 0.00022 0.00339
Os9 0.00000 0.00066 -0.00578
Os10 0.00000 -0.00071 0.00552

Pd2 moved by 0.00000 0.00067 -0.01499
Pd1 0.00000 -0.00104 -0.00350
Pd2 0.00000 -0.00068 0.18994
Pd3 0.00000 -0.00020 -0.07273
Pd4 0.00000 0.00107 0.00130
Pd5 0.00000 0.00051 -0.00018
Pd6 0.00000 -0.00065 0.00212
Os1 0.00000 0.00124 -0.00176
Os2 0.00000 -0.00175 0.00084
Os3 0.00000 -0.00032 -0.00344
Os4 0.00000 0.00190 0.00302
Os5 0.00000 0.00203 -0.02576
Os6 0.00000 -0.00119 0.00124
Os7 0.00000 -0.00186 0.00029
Os8 0.00000 0.00026 -0.00012
Os9 0.00000 0.00141 -0.09529
Os10 0.00000 -0.00072 0.00402

Pd2 moved by 0.00000 -0.00067 0.01499
Pd1 0.00000 -0.00114 0.00246
Pd2 0.00000 0.00201 -0.19105
Pd3 0.00000 -0.00092 0.07725
Pd4 0.00000 0.00112 -0.00028
Pd5 0.00000 0.00056 -0.00004
Pd6 0.00000 -0.00074 0.00134
Os1 0.00000 0.00130 -0.00070
Os2 0.00000 -0.00168 0.00031
Os3 0.00000 -0.00022 -0.00303
Os4 0.00000 0.00196 0.00264
Os5 0.00000 0.00142 0.02379
Os6 0.00000 -0.00136 0.00116
Os7 0.00000 -0.00200 -0.00583
Os8 0.00000 0.00028 0.00656
Os9 0.00000 0.00011 0.08050
Os10 0.00000 -0.00070 0.00492

Pd3 moved by 0.00000 0.00067 -0.01499
Pd1 0.00000 -0.00050 -0.08050
Pd2 0.00000 0.00104 -0.07893
Pd3 0.00000 -0.00143 0.16193
Pd4 0.00000 0.00099 0.00068
Pd5 0.00000 0.00058 0.00006
Pd6 0.00000 -0.00071 0.00167
Os1 0.00000 0.00122 -0.00139
Os2 0.00000 -0.00168 0.00027
Os3 0.00000 -0.00023 -0.00323
Os4 0.00000 0.00192 0.00296
Os5 0.00000 0.00175 -0.00113
Os6 0.00000 -0.00134 0.00119
Os7 0.00000 -0.00191 -0.00248
Os8 0.00000 0.00030 0.00325
Os9 0.00000 0.00069 -0.00922
Os10 0.00000 -0.00069 0.00485

Pd3 moved by 0.00000 -0.00067 0.01499
Pd1 0.00000 -0.00176 0.08398
Pd2 0.00000 0.00041 0.07106
Pd3 0.00000 0.00038 -0.16158
Pd4 0.00000 0.00121 0.00027
Pd5 0.00000 0.00048 -0.00032
Pd6 0.00000 -0.00068 0.00180
Os1 0.00000 0.00133 -0.00107
Os2 0.00000 -0.00175 0.00088
Os3 0.00000 -0.00031 -0.00323
Os4 0.00000 0.00195 0.00268
Os5 0.00000 0.00168 -0.00006
Os6 0.00000 -0.00121 0.00126
Os7 0.00000 -0.00196 -0.00314
Os8 0.00000 0.00024 0.00321
Os9 0.00000 0.00073 0.00017
Os10 0.00000 -0.00072 0.00409

Os1 moved by 0.00000 0.00067 -0.01499
Pd1 0.00000 -0.00102 -0.00047
Pd2 0.00000 0.00077 -0.00225
Pd3 0.00000 -0.00066 -0.00006
Pd4 0.00000 0.00103 0.00020
Pd5 0.00000 0.00062 -0.00014
Pd6 0.00000 -0.00075 0.00179
Os1 0.00000 -0.00559 0.30958
Os2 0.00000 -0.00198 -0.02167
Os3 0.00000 -0.00017 -0.01777
Os4 0.00000 0.00520 -0.12959
Os5 0.00000 0.00186 0.00654
Os6 0.00000 0.00217 -0.11999
Os7 0.00000 -0.00168 -0.01756
Os8 0.00000 -0.00003 -0.01934
Os9 0.00000 0.00056 -0.00299
Os10 0.00000 -0.00033 0.01372

Os1 moved by 0.00000 -0.00067 0.01499
Pd1 0.00000 -0.00115 -0.00057
Pd2 0.00000 0.00063 -0.00120
Pd3 0.00000 -0.00042 0.00027
Pd4 0.00000 0.00114 0.00086
Pd5 0.00000 0.00046 -0.00008
Pd6 0.00000 -0.00065 0.00172
Os1 0.00000 0.00816 -0.31224
Os2 0.00000 -0.00148 0.02276
Os3 0.00000 -0.00037 0.01125
Os4 0.00000 -0.00108 0.12329
Os5 0.00000 0.00160 -0.00777
Os6 0.00000 -0.00505 0.13482
Os7 0.00000 -0.00211 0.01167
Os8 0.00000 0.00055 0.02596
Os9 0.00000 0.00082 -0.00590
Os10 0.00000 -0.00106 -0.00483

Os2 moved by 0.00000 0.00067 -0.01499
Pd1 0.00000 -0.00103 -0.00009
Pd2 0.00000 0.00075 -0.00148
Pd3 0.00000 -0.00059 -0.00018
Pd4 0.00000 0.00104 -0.00029
Pd5 0.00000 0.00056 -0.00063
Pd6 0.00000 -0.00040 -0.02310
Os1 0.00000 0.00130 -0.02334
Os2 0.00000 -0.00922 0.36271
Os3 0.00000 0.00302 -0.12685
Os4 0.00000 0.00219 -0.01239
Os5 0.00000 0.00164 -0.00060
Os6 0.00000 -0.00128 0.00846
Os7 0.00000 -0.00224 0.00066
Os8 0.00000 0.00037 0.00035
Os9 0.00000 0.00086 -0.00381
Os10 0.00000 0.00305 -0.17943

Os2 moved by 0.00000 -0.00067 0.01499
Pd1 0.00000 -0.00115 -0.00096
Pd2 0.00000 0.00064 -0.00202
Pd3 0.00000 -0.00048 0.00043
Pd4 0.00000 0.00114 0.00136
Pd5 0.00000 0.00052 0.00045
Pd6 0.00000 -0.00098 0.02644
Os1 0.00000 0.00123 0.02105
Os2 0.00000 0.00582 -0.35864
Os3 0.00000 -0.00387 0.13290
Os4 0.00000 0.00171 0.01725
Os5 0.00000 0.00177 -0.00065
Os6 0.00000 -0.00123 -0.00583
Os7 0.00000 -0.00166 -0.00640
Os8 0.00000 0.00019 0.00616
Os9 0.00000 0.00058 -0.00502
Os10 0.00000 -0.00422 0.17348

Os3 moved by 0.00000 0.00067 -0.01499
Pd1 0.00000 -0.00108 -0.00039
Pd2 0.00000 0.00070 -0.00194
Pd3 0.00000 -0.00057 0.00011
Pd4 0.00000 0.00111 0.00036
Pd5 0.00000 0.00048 -0.00009
Pd6 0.00000 -0.00065 -0.00158
Os1 0.00000 0.00116 -0.01580
Os2 0.00000 0.00202 -0.13561
Os3 0.00000 -0.00689 0.29286
Os4 0.00000 0.00487 -0.10423
Os5 0.00000 0.00171 -0.00346
Os6 0.00000 -0.00129 -0.02120
Os7 0.00000 -0.00180 0.00478
Os8 0.00000 0.00026 0.00645
Os9 0.00000 0.00071 -0.00320
Os10 0.00000 -0.00074 -0.01707

Os3 moved by 0.00000 -0.00067 0.01499
Pd1 0.00000 -0.00109 -0.00067
Pd2 0.00000 0.00070 -0.00154
Pd3 0.00000 -0.00051 0.00010
Pd4 0.00000 0.00106 0.00070
Pd5 0.00000 0.00061 -0.00012
Pd6 0.00000 -0.00075 0.00510
Os1 0.00000 0.00141 0.01324
Os2 0.00000 -0.00512 0.12416
Os3 0.00000 0.00629 -0.29703
Os4 0.00000 -0.00128 0.12012
Os5 0.00000 0.00172 0.00236
Os6 0.00000 -0.00124 0.02408
Os7 0.00000 -0.00208 -0.01051
Os8 0.00000 0.00028 -0.00010
Os9 0.00000 0.00070 -0.00574
Os10 0.00000 -0.00071 0.02585

Os4 moved by 0.00000 0.00067 -0.01499
Pd1 0.00000 -0.00112 -0.00066
Pd2 0.00000 0.00065 -0.00154
Pd3 0.00000 -0.00047 0.00024
Pd4 0.00000 0.00108 0.00114
Pd5 0.00000 0.00057 0.00023
Pd6 0.00000 -0.00070 0.00480
Os1 0.00000 0.00440 -0.12163
Os2 0.00000 -0.00149 -0.01399
Os3 0.00000 0.00305 -0.12069
Os4 0.00000 -0.00437 0.30209
Os5 0.00000 0.00161 0.00293
Os6 0.00000 -0.00125 -0.01337
Os7 0.00000 -0.00214 -0.02681
Os8 0.00000 0.00043 0.01089
Os9 0.00000 0.00082 -0.00817
Os10 0.00000 -0.00107 -0.01546

Os4 moved by 0.00000 -0.00067 0.01499
Pd1 0.00000 -0.00106 -0.00038
Pd2 0.00000 0.00076 -0.00192
Pd3 0.00000 -0.00061 -0.00005
Pd4 0.00000 0.00109 -0.00007
Pd5 0.00000 0.00051 -0.00043
Pd6 0.00000 -0.00070 -0.00131
Os1 0.00000 -0.00213 0.13121
Os2 0.00000 -0.00195 0.01563
Os3 0.00000 -0.00332 0.10365
Os4 0.00000 0.00824 -0.29800
Os5 0.00000 0.00183 -0.00415
Os6 0.00000 -0.00130 0.01588
Os7 0.00000 -0.00170 0.02119
Os8 0.00000 0.00010 -0.00440
Os9 0.00000 0.00058 -0.00073
Os10 0.00000 -0.00036 0.02387

Os9 moved by 0.00000 0.00067 -0.01499
Pd1 0.00000 -0.00108 0.00077
Pd2 0.00000 0.00127 -0.08710
Pd3 0.00000 -0.00053 -0.00454
Pd4 0.00000 0.00101 -0.00051
Pd5 0.00000 0.00069 0.00027
Pd6 0.00000 -0.00077 0.00129
Os1 0.00000 0.00137 0.00022
Os2 0.00000 -0.00158 0.00120
Os3 0.00000 -0.00030 -0.00198
Os4 0.00000 0.00214 -0.00083
Os5 0.00000 0.00553 -0.18472
Os6 0.00000 -0.00120 0.01034
Os7 0.00000 -0.00218 -0.02215
Os8 0.00000 0.00018 -0.01842
Os9 0.00000 -0.00367 0.30238
Os10 0.00000 -0.00089 0.00380

Os9 moved by 0.00000 -0.00067 0.01499
Pd1 0.00000 -0.00111 -0.00189
Pd2 0.00000 0.00002 0.08864
Pd3 0.00000 -0.00054 0.00483
Pd4 0.00000 0.00118 0.00155
Pd5 0.00000 0.00038 -0.00051
Pd6 0.00000 -0.00062 0.00219
Os1 0.00000 0.00116 -0.00272
Os2 0.00000 -0.00183 -0.00001
Os3 0.00000 -0.00027 -0.00451
Os4 0.00000 0.00175 0.00660
Os5 0.00000 -0.00177 0.16814
Os6 0.00000 -0.00133 -0.00818
Os7 0.00000 -0.00171 0.01719
Os8 0.00000 0.00036 0.02449
Os9 0.00000 0.00488 -0.30089
Os10 0.00000 -0.00055 0.00507
```

### The stretched cell

Its vectors, as rows in Å, are:

```
 -1.3687    2.3707    0.0000
  1.3687    2.3707    0.0000
  0.0000    1.5805  -35.4807
```

It returned this stress in GPa, positive in tension:

```
 3.5969   0.0000   0.0000
 0.0000   3.5811  -0.0111
 0.0000  -0.0111   3.6149
```

So its pressure is -3.5976 GPa from the relaxed cell's -0.0001, at a volume +1.20% from it. The largest force left on an atom is 3.9 meV/Å. Its displaced cells returned these forces in eV/Å, with the shifts in Å:

```
at rest
Pd1 0.00000 -0.00088 0.00107
Pd2 0.00000 0.00043 -0.00391
Pd3 0.00000 -0.00077 0.00072
Pd4 0.00000 0.00088 -0.00107
Pd5 0.00000 0.00077 -0.00072
Pd6 0.00000 -0.00043 0.00391
Os1 0.00000 0.00091 0.00100
Os2 0.00000 -0.00153 -0.00115
Os3 0.00000 -0.00051 0.00273
Os4 0.00000 0.00191 -0.00223
Os5 0.00000 0.00153 0.00115
Os6 0.00000 -0.00091 -0.00100
Os7 0.00000 -0.00191 0.00223
Os8 0.00000 0.00051 -0.00273
Os9 0.00000 0.00058 -0.00114
Os10 0.00000 -0.00058 0.00114

Pd1 moved by 0.00000 0.00067 -0.01499
Pd1 0.00000 -0.00198 0.14060
Pd2 0.00000 0.00045 -0.00636
Pd3 0.00000 -0.00026 -0.06803
Pd4 0.00000 0.00156 -0.06994
Pd5 0.00000 0.00062 -0.00061
Pd6 0.00000 -0.00037 0.00440
Os1 0.00000 0.00089 0.00104
Os2 0.00000 -0.00152 -0.00075
Os3 0.00000 -0.00056 0.00285
Os4 0.00000 0.00196 -0.00234
Os5 0.00000 0.00145 0.00042
Os6 0.00000 -0.00087 -0.00127
Os7 0.00000 -0.00196 0.00273
Os8 0.00000 0.00055 -0.00287
Os9 0.00000 0.00062 -0.00012
Os10 0.00000 -0.00059 0.00025

Pd1 moved by 0.00000 -0.00067 0.01499
Pd1 0.00000 0.00024 -0.13839
Pd2 0.00000 0.00041 -0.00150
Pd3 0.00000 -0.00122 0.06551
Pd4 0.00000 0.00013 0.07175
Pd5 0.00000 0.00091 -0.00088
Pd6 0.00000 -0.00048 0.00339
Os1 0.00000 0.00093 0.00097
Os2 0.00000 -0.00153 -0.00156
Os3 0.00000 -0.00046 0.00261
Os4 0.00000 0.00187 -0.00211
Os5 0.00000 0.00160 0.00188
Os6 0.00000 -0.00095 -0.00075
Os7 0.00000 -0.00187 0.00175
Os8 0.00000 0.00047 -0.00261
Os9 0.00000 0.00054 -0.00212
Os10 0.00000 -0.00057 0.00206

Pd2 moved by 0.00000 0.00067 -0.01499
Pd1 0.00000 -0.00084 -0.00135
Pd2 0.00000 -0.00075 0.15787
Pd3 0.00000 -0.00049 -0.05735
Pd4 0.00000 0.00086 -0.00058
Pd5 0.00000 0.00074 -0.00076
Pd6 0.00000 -0.00039 0.00423
Os1 0.00000 0.00088 0.00058
Os2 0.00000 -0.00155 -0.00091
Os3 0.00000 -0.00055 0.00249
Os4 0.00000 0.00189 -0.00203
Os5 0.00000 0.00183 -0.02230
Os6 0.00000 -0.00084 -0.00102
Os7 0.00000 -0.00186 0.00502
Os8 0.00000 0.00050 -0.00584
Os9 0.00000 0.00117 -0.07885
Os10 0.00000 -0.00059 0.00078

Pd2 moved by 0.00000 -0.00067 0.01499
Pd1 0.00000 -0.00092 0.00351
Pd2 0.00000 0.00155 -0.16334
Pd3 0.00000 -0.00108 0.06248
Pd4 0.00000 0.00090 -0.00159
Pd5 0.00000 0.00079 -0.00069
Pd6 0.00000 -0.00046 0.00360
Os1 0.00000 0.00094 0.00146
Os2 0.00000 -0.00150 -0.00139
Os3 0.00000 -0.00047 0.00295
Os4 0.00000 0.00193 -0.00240
Os5 0.00000 0.00123 0.02385
Os6 0.00000 -0.00098 -0.00107
Os7 0.00000 -0.00197 -0.00047
Os8 0.00000 0.00051 0.00037
Os9 0.00000 0.00008 0.07121
Os10 0.00000 -0.00057 0.00150

Pd3 moved by 0.00000 0.00067 -0.01499
Pd1 0.00000 -0.00041 -0.06371
Pd2 0.00000 0.00069 -0.06573
Pd3 0.00000 -0.00147 0.13139
Pd4 0.00000 0.00079 -0.00097
Pd5 0.00000 0.00080 -0.00076
Pd6 0.00000 -0.00044 0.00389
Os1 0.00000 0.00086 0.00082
Os2 0.00000 -0.00150 -0.00144
Os3 0.00000 -0.00047 0.00275
Os4 0.00000 0.00190 -0.00209
Os5 0.00000 0.00155 0.00057
Os6 0.00000 -0.00097 -0.00103
Os7 0.00000 -0.00189 0.00260
Os8 0.00000 0.00053 -0.00280
Os9 0.00000 0.00057 -0.00501
Os10 0.00000 -0.00056 0.00152

Pd3 moved by 0.00000 -0.00067 0.01499
Pd1 0.00000 -0.00141 0.06983
Pd2 0.00000 0.00021 0.05411
Pd3 0.00000 -0.00004 -0.12993
Pd4 0.00000 0.00096 -0.00125
Pd5 0.00000 0.00072 -0.00070
Pd6 0.00000 -0.00041 0.00396
Os1 0.00000 0.00095 0.00121
Os2 0.00000 -0.00155 -0.00086
Os3 0.00000 -0.00055 0.00271
Os4 0.00000 0.00193 -0.00236
Os5 0.00000 0.00150 0.00170
Os6 0.00000 -0.00085 -0.00101
Os7 0.00000 -0.00194 0.00189
Os8 0.00000 0.00049 -0.00265
Os9 0.00000 0.00059 0.00261
Os10 0.00000 -0.00060 0.00076

Os1 moved by 0.00000 0.00067 -0.01499
Pd1 0.00000 -0.00081 0.00111
Pd2 0.00000 0.00049 -0.00435
Pd3 0.00000 -0.00086 0.00052
Pd4 0.00000 0.00081 -0.00133
Pd5 0.00000 0.00084 -0.00072
Pd6 0.00000 -0.00047 0.00396
Os1 0.00000 -0.00563 0.28777
Os2 0.00000 -0.00177 -0.02244
Os3 0.00000 -0.00041 -0.01129
Os4 0.00000 0.00503 -0.12370
Os5 0.00000 0.00168 0.00798
Os6 0.00000 0.00238 -0.11098
Os7 0.00000 -0.00170 -0.01210
Os8 0.00000 0.00023 -0.02442
Os9 0.00000 0.00043 0.00020
Os10 0.00000 -0.00024 0.00978

Os1 moved by 0.00000 -0.00067 0.01499
Pd1 0.00000 -0.00093 0.00104
Pd2 0.00000 0.00037 -0.00348
Pd3 0.00000 -0.00068 0.00091
Pd4 0.00000 0.00092 -0.00081
Pd5 0.00000 0.00070 -0.00072
Pd6 0.00000 -0.00039 0.00393
Os1 0.00000 0.00747 -0.28587
Os2 0.00000 -0.00130 0.02009
Os3 0.00000 -0.00060 0.01668
Os4 0.00000 -0.00096 0.10786
Os5 0.00000 0.00140 -0.00576
Os6 0.00000 -0.00450 0.12068
Os7 0.00000 -0.00207 0.01631
Os8 0.00000 0.00077 0.01912
Os9 0.00000 0.00070 -0.00244
Os10 0.00000 -0.00090 -0.00754

Os2 moved by 0.00000 0.00067 -0.01499
Pd1 0.00000 -0.00083 0.00148
Pd2 0.00000 0.00048 -0.00370
Pd3 0.00000 -0.00080 0.00044
Pd4 0.00000 0.00084 -0.00178
Pd5 0.00000 0.00079 -0.00127
Pd6 0.00000 -0.00016 -0.01922
Os1 0.00000 0.00091 -0.02014
Os2 0.00000 -0.00869 0.33799
Os3 0.00000 0.00262 -0.10972
Os4 0.00000 0.00217 -0.01730
Os5 0.00000 0.00143 0.00108
Os6 0.00000 -0.00092 0.00592
Os7 0.00000 -0.00221 0.00544
Os8 0.00000 0.00063 -0.00546
Os9 0.00000 0.00073 -0.00042
Os10 0.00000 0.00302 -0.17334

Os2 moved by 0.00000 -0.00067 0.01499
Pd1 0.00000 -0.00092 0.00067
Pd2 0.00000 0.00038 -0.00418
Pd3 0.00000 -0.00073 0.00103
Pd4 0.00000 0.00091 -0.00034
Pd5 0.00000 0.00074 -0.00014
Pd6 0.00000 -0.00068 0.02694
Os1 0.00000 0.00089 0.02235
Os2 0.00000 0.00568 -0.33738
Os3 0.00000 -0.00393 0.12710
Os4 0.00000 0.00168 0.01205
Os5 0.00000 0.00159 0.00113
Os6 0.00000 -0.00087 -0.00781
Os7 0.00000 -0.00165 -0.00107
Os8 0.00000 0.00040 0.00006
Os9 0.00000 0.00046 -0.00176
Os10 0.00000 -0.00396 0.16137

Os3 moved by 0.00000 0.00067 -0.01499
Pd1 0.00000 -0.00087 0.00120
Pd2 0.00000 0.00042 -0.00415
Pd3 0.00000 -0.00080 0.00074
Pd4 0.00000 0.00090 -0.00120
Pd5 0.00000 0.00072 -0.00080
Pd6 0.00000 -0.00038 0.00084
Os1 0.00000 0.00080 -0.01301
Os2 0.00000 0.00204 -0.12557
Os3 0.00000 -0.00679 0.27375
Os4 0.00000 0.00468 -0.09774
Os5 0.00000 0.00152 -0.00158
Os6 0.00000 -0.00093 -0.02258
Os7 0.00000 -0.00177 0.00960
Os8 0.00000 0.00050 0.00021
Os9 0.00000 0.00058 0.00014
Os10 0.00000 -0.00062 -0.01984

Os3 moved by 0.00000 -0.00067 0.01499
Pd1 0.00000 -0.00087 0.00095
Pd2 0.00000 0.00044 -0.00370
Pd3 0.00000 -0.00074 0.00070
Pd4 0.00000 0.00085 -0.00094
Pd5 0.00000 0.00082 -0.00064
Pd6 0.00000 -0.00048 0.00704
Os1 0.00000 0.00104 0.01497
Os2 0.00000 -0.00476 0.11125
Os3 0.00000 0.00571 -0.26597
Os4 0.00000 -0.00111 0.10290
Os5 0.00000 0.00153 0.00394
Os6 0.00000 -0.00087 0.02093
Os7 0.00000 -0.00208 -0.00523
Os8 0.00000 0.00052 -0.00577
Os9 0.00000 0.00058 -0.00242
Os10 0.00000 -0.00058 0.02198

Os4 moved by 0.00000 0.00067 -0.01499
Pd1 0.00000 -0.00089 0.00096
Pd2 0.00000 0.00039 -0.00373
Pd3 0.00000 -0.00072 0.00085
Pd4 0.00000 0.00087 -0.00058
Pd5 0.00000 0.00079 -0.00036
Pd6 0.00000 -0.00043 0.00667
Os1 0.00000 0.00390 -0.10901
Os2 0.00000 -0.00131 -0.01559
Os3 0.00000 0.00262 -0.10256
Os4 0.00000 -0.00406 0.27254
Os5 0.00000 0.00141 0.00438
Os6 0.00000 -0.00088 -0.01521
Os7 0.00000 -0.00212 -0.02088
Os8 0.00000 0.00066 0.00470
Os9 0.00000 0.00071 -0.00467
Os10 0.00000 -0.00092 -0.01753

Os4 moved by 0.00000 -0.00067 0.01499
Pd1 0.00000 -0.00085 0.00120
Pd2 0.00000 0.00048 -0.00410
Pd3 0.00000 -0.00082 0.00058
Pd4 0.00000 0.00087 -0.00156
Pd5 0.00000 0.00075 -0.00107
Pd6 0.00000 -0.00043 0.00119
Os1 0.00000 -0.00234 0.12253
Os2 0.00000 -0.00175 0.01375
Os3 0.00000 -0.00337 0.09807
Os4 0.00000 0.00790 -0.27861
Os5 0.00000 0.00165 -0.00214
Os6 0.00000 -0.00094 0.01322
Os7 0.00000 -0.00168 0.02534
Os8 0.00000 0.00034 -0.01013
Os9 0.00000 0.00044 0.00242
Os10 0.00000 -0.00026 0.01932

Os9 moved by 0.00000 0.00067 -0.01499
Pd1 0.00000 -0.00088 0.00204
Pd2 0.00000 0.00092 -0.07663
Pd3 0.00000 -0.00077 -0.00304
Pd4 0.00000 0.00082 -0.00198
Pd5 0.00000 0.00088 -0.00034
Pd6 0.00000 -0.00048 0.00357
Os1 0.00000 0.00098 0.00234
Os2 0.00000 -0.00139 -0.00048
Os3 0.00000 -0.00055 0.00400
Os4 0.00000 0.00211 -0.00572
Os5 0.00000 0.00517 -0.17354
Os6 0.00000 -0.00081 0.00749
Os7 0.00000 -0.00216 -0.01588
Os8 0.00000 0.00044 -0.02384
Os9 0.00000 -0.00353 0.28171
Os10 0.00000 -0.00076 0.00030

Os9 moved by 0.00000 -0.00067 0.01499
Pd1 0.00000 -0.00088 0.00005
Pd2 0.00000 -0.00016 0.07338
Pd3 0.00000 -0.00076 0.00458
Pd4 0.00000 0.00094 -0.00017
Pd5 0.00000 0.00064 -0.00112
Pd6 0.00000 -0.00037 0.00429
Os1 0.00000 0.00082 -0.00033
Os2 0.00000 -0.00164 -0.00181
Os3 0.00000 -0.00048 0.00143
Os4 0.00000 0.00173 0.00138
Os5 0.00000 -0.00181 0.16112
Os6 0.00000 -0.00099 -0.00981
Os7 0.00000 -0.00169 0.02098
Os8 0.00000 0.00058 0.01798
Os9 0.00000 0.00449 -0.27389
Os10 0.00000 -0.00042 0.00194
```

### The modes' shifts

Each relaxed mode's eigenvector was applied to the two cells' dynamical matrices, which gives its frequency in each to first order and keeps the modes paired. The bulk modulus from the two cells is 7.4402/0.02400 = 310.0 GPa. For the highest mode the slope is (235.64 − 225.99)/7.4402 = 1.30 cm⁻¹ per GPa, and its Grüneisen parameter, the modulus times the slope over the frequency, is 310.0 × 1.30/230.8 = 1.74. An error bar is half the difference between the slopes from squeezing and from stretching, so it holds both the noise and the curvature.

| cm⁻¹ | Symmetry | Squeezed | Stretched | Slope (cm⁻¹ per GPa) | Grüneisen parameter | Kinetic energy and motion |
| --- | --- | --- | --- | --- | --- | --- |
| 21.85 | Eu | 22.92 | 20.88 | 0.27 ± 0.01 | 3.89 | Pd 79%, Os 21% |
| 27.03 | Eg | 27.60 | 26.54 | 0.14 ± 0.01 | 1.63 | Os 72%, Pd 28% |
| 42.91 | Eg | 45.23 | 40.82 | 0.59 ± 0.02 | 4.28 | Pd 84%, Os 16% |
| 50.12 | Eu | 51.36 | 48.95 | 0.32 ± 0.01 | 2.01 | Os 63%, Pd 37% |
| 51.39 | A1g | 52.67 | 50.11 | 0.34 ± 0.02 | 2.08 | Os 78%, Pd 22% |
| 57.15 | A2u | 59.17 | 55.16 | 0.54 ± 0.02 | 2.92 | Pd 70%, Os 30% |
| 63.49 | Eu | 66.60 | 60.56 | 0.81 ± 0.01 | 3.96 | Pd 78%, Os 22% |
| 69.48 | Eg | 71.15 | 67.94 | 0.43 ± 0.01 | 1.93 | Os 55%, Pd 45% |
| 75.17 | Eu | 78.01 | 72.48 | 0.74 ± 0.01 | 3.07 | Pd 78%, Os 22% |
| 82.27 | Eg | 84.76 | 79.95 | 0.65 ± 0.01 | 2.43 | Os 55%, Pd 45% |
| 95.14 | Eg | 100.54 | 90.02 | 1.41 ± 0.01 | 4.61 | Pd 99% |
| 98.92 | Eu | 100.29 | 97.56 | 0.37 ± 0.02 | 1.15 | Os 97% |
| 99.83 | A2u | 102.52 | 97.19 | 0.72 ± 0.02 | 2.23 | Os 77%, Pd 23% |
| 109.36 | A1g | 113.10 | 105.69 | 1.00 ± 0.03 | 2.83 | Pd 68%, Os 32% |
| 121.57 | Eg | 123.18 | 119.98 | 0.43 ± 0.02 | 1.10 | Os 100% |
| 140.29 | Eu | 141.95 | 138.63 | 0.45 ± 0.02 | 0.99 | Os 100% |
| 143.19 | A1g | 147.09 | 139.38 | 1.04 ± 0.03 | 2.24 | Os 76%, Pd 24% |
| 152.88 | A2u | 157.92 | 147.93 | 1.34 ± 0.04 | 2.72 | Pd 59%, Os 41% |
| 155.66 | Eg | 157.47 | 153.84 | 0.49 ± 0.02 | 0.97 | Os 100% |
| 161.27 | Eg | 163.23 | 159.31 | 0.53 ± 0.02 | 1.01 | Os 100% |
| 162.18 | Eu | 163.96 | 160.38 | 0.48 ± 0.02 | 0.92 | Os 100% |
| 174.32 | A2u | 179.46 | 169.28 | 1.37 ± 0.04 | 2.43 | Os 70%, Pd 30% |
| 178.28 | A1g | 182.65 | 173.97 | 1.17 ± 0.04 | 2.03 | Os 85% |
| 190.07 | A2u | 194.44 | 185.74 | 1.17 ± 0.04 | 1.91 | Os 96% |
| 193.15 | A1g | 200.51 | 185.92 | 1.96 ± 0.05 | 3.15 | Pd 65%, Os 35% |
| 207.55 | A2u | 216.90 | 198.41 | 2.49 ± 0.06 | 3.71 | Pd 81%, Os 19% |
| 212.78 | A1g | 217.59 | 208.01 | 1.29 ± 0.04 | 1.88 | Os 92% |
| 221.39 | A1g | 232.36 | 210.62 | 2.92 ± 0.08 | 4.09 | Pd 94% |
| 227.42 | A2u | 232.21 | 222.68 | 1.28 ± 0.04 | 1.75 | Os 93% |
| 230.80 | A1g | 235.64 | 225.99 | 1.30 ± 0.04 | 1.74 | Os 96% |

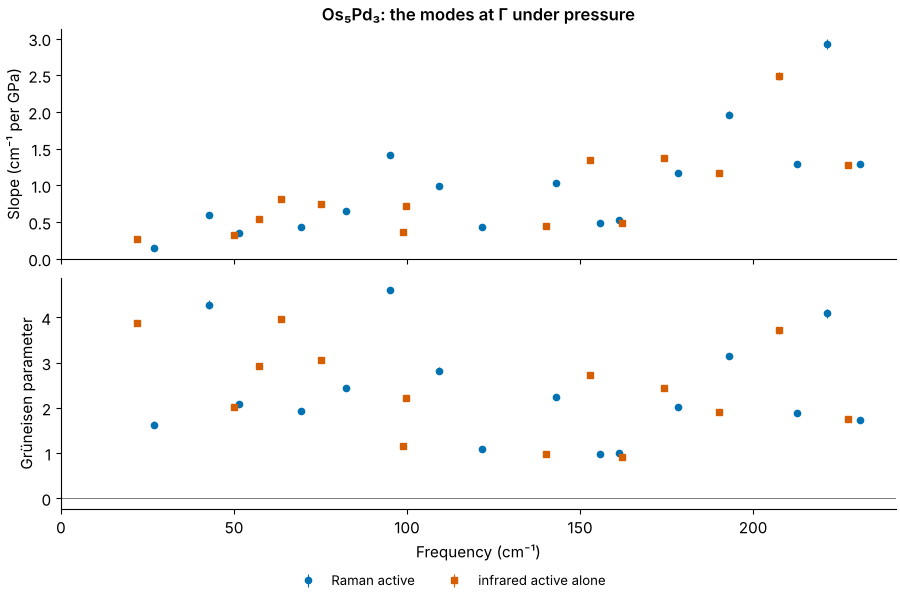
The slope with pressure (top) and the Grüneisen parameter (bottom) of each mode at Γ of polymorph S7 of Os5Pd3. An error bar is half the difference between the slopes from squeezing and from stretching.

The error bars are numerical, and rounded up. They leave out the functional's own error, which is usually the larger, and all effects of temperature.


```
Our DFT code, r²SCAN+rVV10, the stress and forces of a strained cell: 16 atoms (R-3m at rest), 16×16×1 k-points, 500 eV, 6 s (median of 12 runs) on one NVIDIA H100 GPU
Our DFT code, r²SCAN+rVV10, the forces in the squeezed cell: 16 atoms (R-3m at rest), 15×15×1 k-points, 500 eV, 4 s (median of 17 runs) on one NVIDIA H100 GPU
Our DFT code, r²SCAN+rVV10, the forces in the stretched cell: 16 atoms (R-3m at rest), 15×15×1 k-points, 500 eV, 4 s (median of 17 runs) on one NVIDIA H100 GPU
```

## Thermal expansion and heat capacity of polymorph S7

The phonons here are calculated in the learned interatomic potential that was used for the structure search.

A harmonic crystal doesn't expand. A real one does because its frequencies change with strain, so that straining it can lower the phonons' free energy at the cost of some elastic energy. Two routes are taken. The first expands to first order about the static structure, which gives every direction. The second finds the least of the free energy over several volumes, which also gives the bulk modulus against temperature, but it keeps the static shape of the cell at each volume. Neither includes the change of frequency that the phonons' own amplitudes bring.

### Polymorph S7

The structure (R-3m, 16 atoms) was taken from DFT and relaxed again in the learned potential, since phonons need a structure at rest in the forces that are used. Its volume went from 14.257 to 14.246 Å³ per atom, a change of −0.1%, and the furthest that an atom moved within the cell was 0.039 Å. The conventional cell is then a = 2.732, b = 2.732 and c = 105.799 Å, with α = 90.0°, β = 90.0° and γ = 120.0°.

The force constants come from moving each of the 16 atoms of the primitive cell by ±0.02 Å along three axes, in a supercell of 3168 atoms whose shortest repeat is 36.8 Å. On a mesh of 24×24×2 wave vectors, which avoids Γ, the frequencies reach 7.00 THz and average 4.82 THz. The lowest is 0.31 THz, so none is imaginary.

The mesh's modes are spread as follows, per atom of the crystal. Each mode is divided among the elements by their shares of its kinetic energy.

| Frequency (THz) | All | Pd | Os |
| --- | --- | --- | --- |
| 0.23 to 0.47 | 0.0005 | 0.0001 | 0.0004 |
| 0.47 to 0.70 | 0.0012 | 0.0004 | 0.0008 |
| 0.70 to 0.93 | 0.0030 | 0.0016 | 0.0014 |
| 0.93 to 1.17 | 0.0043 | 0.0022 | 0.0021 |
| 1.17 to 1.40 | 0.0078 | 0.0046 | 0.0032 |
| 1.40 to 1.63 | 0.0104 | 0.0064 | 0.0040 |
| 1.63 to 1.87 | 0.0146 | 0.0091 | 0.0055 |
| 1.87 to 2.10 | 0.0200 | 0.0125 | 0.0075 |
| 2.10 to 2.33 | 0.0258 | 0.0164 | 0.0095 |
| 2.33 to 2.57 | 0.0337 | 0.0212 | 0.0125 |
| 2.57 to 2.80 | 0.0436 | 0.0270 | 0.0166 |
| 2.80 to 3.03 | 0.0562 | 0.0356 | 0.0206 |
| 3.03 to 3.27 | 0.0910 | 0.0482 | 0.0428 |
| 3.27 to 3.50 | 0.1238 | 0.0601 | 0.0637 |
| 3.50 to 3.73 | 0.1554 | 0.0682 | 0.0872 |
| 3.73 to 3.97 | 0.1759 | 0.0777 | 0.0982 |
| 3.97 to 4.20 | 0.1919 | 0.0693 | 0.1226 |
| 4.20 to 4.43 | 0.2041 | 0.0748 | 0.1293 |
| 4.43 to 4.67 | 0.1854 | 0.0583 | 0.1271 |
| 4.67 to 4.90 | 0.1810 | 0.0506 | 0.1304 |
| 4.90 to 5.13 | 0.1783 | 0.0508 | 0.1275 |
| 5.13 to 5.37 | 0.1836 | 0.0595 | 0.1241 |
| 5.37 to 5.60 | 0.1948 | 0.0431 | 0.1517 |
| 5.60 to 5.83 | 0.1527 | 0.0346 | 0.1180 |
| 5.83 to 6.07 | 0.1551 | 0.0491 | 0.1060 |
| 6.07 to 6.30 | 0.1762 | 0.0811 | 0.0951 |
| 6.30 to 6.53 | 0.2403 | 0.0861 | 0.1543 |
| 6.53 to 6.77 | 0.1583 | 0.0487 | 0.1096 |
| 6.77 to 7.00 | 0.0308 | 0.0278 | 0.0030 |

#### Heat capacity and entropy

With x = hν/kT, a mode adds k·x²eˣ/(eˣ − 1)² to the heat capacity, k[x/(eˣ − 1) − ln(1 − e⁻ˣ)] to the entropy, and hν/2 + kT ln(1 − e⁻ˣ) to the free energy. These are averaged over the mesh, and given per atom. The mean square frequency is 24.73 THz², which corresponds to a Debye temperature of (h/k)·√(5⟨ν²⟩/3) = 308 K.

| T (K) | Free energy (meV) | Energy (meV) | Entropy (k) | Cv (k) | Cv (J/(g K)) |
| --- | --- | --- | --- | --- | --- |
| 0 | 29.89 | 29.89 | 0.0000 | 0.0000 | 0.0000 |
| 30 | 29.86 | 30.00 | 0.0543 | 0.1891 | 0.0099 |
| 40 | 29.78 | 30.27 | 0.1415 | 0.4438 | 0.0232 |
| 50 | 29.60 | 30.78 | 0.2732 | 0.7522 | 0.0394 |
| 75 | 28.55 | 33.21 | 0.7197 | 1.4653 | 0.0767 |
| 100 | 26.47 | 36.93 | 1.2130 | 1.9510 | 0.1021 |
| 125 | 23.35 | 41.48 | 1.6838 | 2.2568 | 0.1182 |
| 150 | 19.25 | 46.57 | 2.1138 | 2.4526 | 0.1284 |
| 200 | 8.49 | 57.67 | 2.8534 | 2.6726 | 0.1399 |
| 250 | −5.16 | 69.45 | 3.4630 | 2.7842 | 0.1458 |
| 300 | −21.21 | 81.59 | 3.9767 | 2.8477 | 0.1491 |
| 350 | −39.32 | 93.96 | 4.4189 | 2.8870 | 0.1512 |
| 400 | −59.21 | 106.45 | 4.8062 | 2.9129 | 0.1525 |
| 450 | −80.68 | 119.05 | 5.1504 | 2.9309 | 0.1535 |
| 500 | −103.55 | 131.70 | 5.4599 | 2.9438 | 0.1541 |
| 600 | −152.98 | 157.15 | 5.9982 | 2.9608 | 0.1550 |
| 700 | −206.69 | 182.71 | 6.4555 | 2.9711 | 0.1556 |
| 800 | −264.07 | 208.35 | 6.8527 | 2.9779 | 0.1559 |
| 900 | −324.66 | 234.03 | 7.2037 | 2.9825 | 0.1562 |
| 1000 | −388.12 | 259.75 | 7.5181 | 2.9858 | 0.1563 |

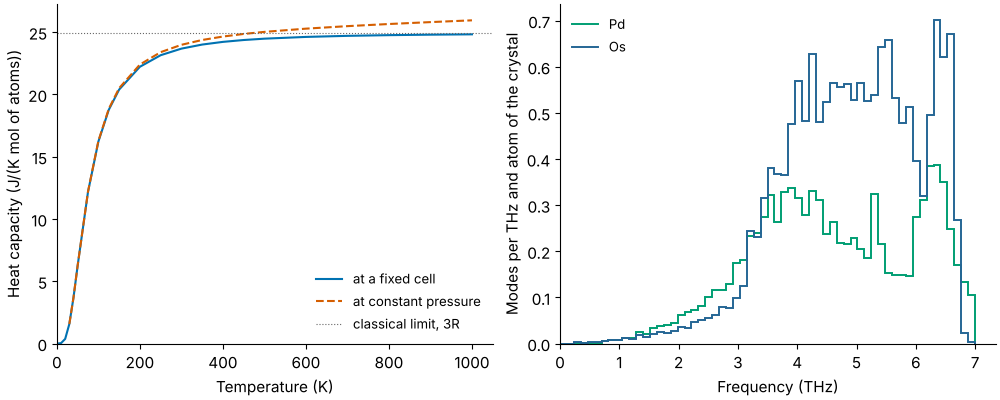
The lattice's heat capacity in S7 (left), and the density of the phonons from which it comes, divided among the elements by their shares of each mode's kinetic energy (right).

#### Stiffness

The cell was strained by ±0.6% in each of the six Voigt directions, with shears as engineering strains, and its atoms were relaxed each time. x, y and z are the Cartesian axes in which the conventional cell's unit vectors are a = (1.000, 0.000, 0.000), b = (−0.500, 0.866, 0.000), c = (0.000, 0.000, 1.000). Stresses are in GPa, and positive in tension.

| Strain | xx | yy | zz | yz | xz | xy | Energy (meV/atom) | Largest shift (Å) |
| --- | --- | --- | --- | --- | --- | --- | --- | --- |
| +xx | 3.349 | 1.181 | 0.927 | 0.052 | 0.000 | 0.000 | 0.903 | 0.010 |
| −xx | −3.570 | −1.220 | −0.950 | −0.056 | 0.000 | 0.000 | 0.942 | 0.010 |
| +yy | 1.164 | 3.366 | 0.927 | −0.054 | 0.000 | 0.000 | 0.906 | 0.010 |
| −yy | −1.238 | −3.551 | −0.950 | 0.055 | 0.000 | 0.000 | 0.939 | 0.010 |
| +zz | 0.906 | 0.906 | 2.976 | 0.000 | 0.000 | 0.000 | 0.803 | 0.024 |
| −zz | −0.972 | −0.971 | −3.172 | 0.000 | 0.000 | 0.000 | 0.837 | 0.023 |
| +yz | 0.046 | −0.054 | −0.025 | 0.519 | 0.000 | 0.000 | 0.138 | 0.040 |
| −yz | −0.061 | 0.053 | −0.024 | −0.516 | 0.000 | 0.000 | 0.138 | 0.041 |
| +xz | 0.000 | −0.007 | −0.024 | −0.001 | 0.517 | 0.054 | 0.138 | 0.041 |
| −xz | −0.001 | −0.007 | −0.024 | −0.001 | −0.517 | −0.054 | 0.138 | 0.041 |
| +xy | −0.008 | −0.026 | 0.002 | 0.001 | 0.054 | 1.129 | 0.301 | 0.010 |
| −xy | −0.008 | −0.026 | 0.002 | 0.000 | −0.054 | −1.129 | 0.301 | 0.010 |

Each column of the stiffness is the difference between two such stresses over 0.012. So C₁₁ = (3.349 − (−3.570))/0.012 = 576.6 GPa. Making the matrix symmetric and giving it the relaxed structure's symmetry changes no entry by more than 0.2 GPa.

| C (GPa) | xx | yy | zz | yz | xz | xy |
| --- | --- | --- | --- | --- | --- | --- |
| xx | 576.5 | 200.2 | 156.4 | 9.0 | 0.0 | 0.0 |
| yy | 200.2 | 576.5 | 156.4 | −9.0 | 0.0 | 0.0 |
| zz | 156.4 | 156.4 | 512.4 | 0.0 | 0.0 | 0.0 |
| yz | 9.0 | −9.0 | 0.0 | 86.2 | 0.0 | 0.0 |
| xz | 0.0 | 0.0 | 0.0 | 0.0 | 86.2 | 9.0 |
| xy | 0.0 | 0.0 | 0.0 | 0.0 | 9.0 | 188.1 |

Its least eigenvalue is 85.4 GPa, so it resists every strain. Its inverse is the compliance S, and one over the sum of S's upper left nine entries is the static bulk modulus under even pressure, 296.9 GPa.

#### Grüneisen parameters

The force constants were calculated again in each of the twelve strained cells. A mode with eigenvector e and angular frequency ω then has γᵢ = −⟨e|∂D/∂εᵢ|e⟩/(2ω²) = −∂ln ω/∂εᵢ, where D is the dynamical matrix, and its volume parameter is the mean of γ along x, y and z. The optical modes at Γ are these. Each tensor is given the relaxed structure's symmetry, since a supercell can have less. Modes within 0.005 THz share their mean.

| Mode | THz | Mostly | γ xx | γ yy | γ zz | γ volume |
| --- | --- | --- | --- | --- | --- | --- |
| 4 | 0.71 | Pd 78% | 1.42 | 1.42 | 6.38 | 3.07 |
| 5 | 0.71 | Pd 78% | 1.42 | 1.42 | 6.38 | 3.07 |
| 6 | 0.76 | Os 72% | 0.78 | 0.78 | 3.30 | 1.62 |
| 7 | 0.76 | Os 72% | 0.78 | 0.78 | 3.30 | 1.62 |
| 8 | 1.38 | Pd 79% | 1.06 | 1.06 | 7.27 | 3.13 |
| 9 | 1.38 | Pd 79% | 1.06 | 1.06 | 7.27 | 3.13 |
| 10 | 1.48 | Os 72% | 0.78 | 0.78 | 3.18 | 1.58 |
| 11 | 1.48 | Os 72% | 0.78 | 0.78 | 3.18 | 1.58 |
| 12 | 1.51 | Os 79% | 1.01 | 1.01 | 3.90 | 1.97 |
| 13 | 1.70 | Pd 68% | 1.42 | 1.42 | 4.81 | 2.55 |
| 14 | 2.01 | Pd 80% | 1.07 | 1.07 | 7.04 | 3.06 |
| 15 | 2.01 | Pd 80% | 1.07 | 1.07 | 7.04 | 3.06 |
| 16 | 2.11 | Os 53% | 0.78 | 0.78 | 4.10 | 1.89 |
| 17 | 2.11 | Os 53% | 0.78 | 0.78 | 4.10 | 1.89 |
| 18 | 2.45 | Pd 82% | 1.07 | 1.07 | 6.72 | 2.95 |
| 19 | 2.46 | Pd 82% | 1.07 | 1.07 | 6.72 | 2.95 |
| 20 | 2.55 | Os 54% | 1.07 | 1.07 | 4.59 | 2.24 |
| 21 | 2.55 | Os 54% | 1.07 | 1.07 | 4.59 | 2.24 |
| 22 | 2.87 | Pd 99% | 0.89 | 0.89 | 8.70 | 3.50 |
| 23 | 2.87 | Pd 99% | 0.89 | 0.89 | 8.70 | 3.50 |
| 24 | 2.93 | Os 76% | 1.15 | 1.15 | 4.02 | 2.11 |
| 25 | 2.98 | Os 93% | 0.87 | 0.87 | 2.26 | 1.33 |
| 26 | 2.98 | Os 93% | 0.87 | 0.87 | 2.26 | 1.33 |
| 27 | 3.26 | Pd 63% | 1.28 | 1.28 | 4.72 | 2.43 |
| 28 | 3.52 | Os 99% | 0.77 | 0.77 | 1.72 | 1.09 |
| 29 | 3.52 | Os 99% | 0.77 | 0.77 | 1.72 | 1.09 |
| 30 | 4.12 | Os 100% | 0.71 | 0.71 | 1.56 | 0.99 |
| 31 | 4.12 | Os 100% | 0.71 | 0.71 | 1.56 | 0.99 |
| 32 | 4.22 | Os 72% | 1.18 | 1.18 | 4.09 | 2.15 |
| 33 | 4.53 | Pd 51% | 1.23 | 1.23 | 4.33 | 2.26 |
| 34 | 4.58 | Os 100% | 0.71 | 0.71 | 1.58 | 1.00 |
| 35 | 4.58 | Os 100% | 0.71 | 0.71 | 1.58 | 1.00 |
| 36 | 4.77 | Os 100% | 0.69 | 0.69 | 1.75 | 1.05 |
| 37 | 4.78 | Os 100% | 0.69 | 0.69 | 1.75 | 1.05 |
| 38 | 4.95 | Os 100% | 0.64 | 0.64 | 1.82 | 1.04 |
| 39 | 4.95 | Os 100% | 0.64 | 0.64 | 1.82 | 1.04 |
| 40 | 5.19 | Os 63% | 1.26 | 1.26 | 4.44 | 2.32 |
| 41 | 5.31 | Os 86% | 0.82 | 0.82 | 3.61 | 1.75 |
| 42 | 5.68 | Os 95% | 0.73 | 0.73 | 3.69 | 1.72 |
| 43 | 5.83 | Pd 60% | 1.38 | 1.38 | 5.25 | 2.67 |
| 44 | 6.27 | Os 85% | 0.95 | 0.95 | 3.84 | 1.91 |
| 45 | 6.31 | Pd 66% | 1.51 | 1.51 | 5.56 | 2.86 |
| 46 | 6.64 | Os 75% | 1.12 | 1.12 | 4.06 | 2.10 |
| 47 | 6.69 | Os 76% | 1.06 | 1.06 | 4.13 | 2.09 |
| 48 | 6.81 | Pd 75% | 1.75 | 1.75 | 5.89 | 3.13 |

Over the whole mesh, with the branches numbered by frequency at each wave vector:

| Branch | Range (THz) | Mean γ | Its standard deviation | Heat capacity at 300 K (k) | Mostly |
| --- | --- | --- | --- | --- | --- |
| 1 | 0.31 to 3.87 | 2.70 | 0.37 | 0.983 | Pd 86% |
| 2 | 0.34 to 3.96 | 2.47 | 0.35 | 0.980 | Pd 67% |
| 3 | 0.53 to 4.02 | 2.40 | 0.41 | 0.979 | Pd 59% |
| 4 | 0.62 to 4.05 | 2.28 | 0.41 | 0.977 | Os 53% |
| 5 | 0.72 to 4.29 | 2.12 | 0.30 | 0.976 | Os 60% |
| 6 | 0.91 to 4.29 | 2.16 | 0.25 | 0.975 | Os 52% |
| 7 | 0.95 to 4.37 | 2.24 | 0.23 | 0.974 | Os 57% |
| 8 | 1.23 to 4.37 | 2.13 | 0.29 | 0.973 | Os 61% |
| 9 | 1.30 to 4.51 | 2.09 | 0.28 | 0.972 | Os 67% |
| 10 | 1.35 to 4.54 | 2.05 | 0.27 | 0.971 | Os 69% |
| 11 | 1.57 to 4.63 | 2.03 | 0.25 | 0.970 | Os 70% |
| 12 | 1.60 to 4.68 | 2.10 | 0.24 | 0.969 | Os 65% |
| 13 | 1.95 to 4.76 | 2.13 | 0.33 | 0.967 | Os 57% |
| 14 | 1.97 to 4.77 | 2.22 | 0.28 | 0.966 | Os 53% |
| 15 | 2.00 to 4.87 | 2.25 | 0.25 | 0.965 | Os 53% |
| 16 | 2.19 to 4.88 | 2.21 | 0.30 | 0.964 | Os 57% |
| 17 | 2.20 to 4.96 | 2.16 | 0.30 | 0.963 | Os 60% |
| 18 | 2.42 to 4.98 | 2.21 | 0.35 | 0.962 | Os 57% |
| 19 | 2.44 to 5.16 | 2.18 | 0.33 | 0.960 | Os 62% |
| 20 | 2.59 to 5.17 | 2.14 | 0.35 | 0.959 | Os 67% |
| 21 | 2.60 to 5.32 | 2.19 | 0.33 | 0.957 | Os 62% |
| 22 | 2.75 to 5.35 | 2.21 | 0.37 | 0.956 | Os 61% |
| 23 | 2.88 to 5.36 | 2.10 | 0.37 | 0.954 | Os 72% |
| 24 | 2.89 to 5.49 | 2.22 | 0.41 | 0.953 | Os 63% |
| 25 | 2.99 to 5.52 | 2.30 | 0.44 | 0.951 | Os 58% |
| 26 | 3.00 to 5.54 | 2.07 | 0.40 | 0.950 | Os 73% |
| 27 | 3.46 to 5.57 | 2.06 | 0.45 | 0.948 | Os 69% |
| 28 | 3.53 to 5.75 | 2.06 | 0.41 | 0.946 | Os 72% |
| 29 | 3.54 to 5.79 | 2.08 | 0.51 | 0.945 | Os 70% |
| 30 | 4.06 to 5.81 | 2.15 | 0.55 | 0.943 | Os 66% |
| 31 | 4.13 to 5.83 | 1.98 | 0.52 | 0.942 | Os 77% |
| 32 | 4.13 to 5.85 | 1.88 | 0.33 | 0.939 | Os 83% |
| 33 | 4.58 to 5.91 | 1.79 | 0.34 | 0.938 | Os 86% |
| 34 | 4.59 to 5.97 | 1.74 | 0.37 | 0.936 | Os 87% |
| 35 | 4.68 to 6.01 | 1.92 | 0.39 | 0.934 | Os 80% |
| 36 | 4.78 to 6.10 | 2.05 | 0.45 | 0.932 | Os 71% |
| 37 | 4.79 to 6.23 | 1.96 | 0.50 | 0.930 | Os 74% |
| 38 | 4.96 to 6.33 | 2.10 | 0.51 | 0.927 | Os 64% |
| 39 | 4.96 to 6.37 | 2.17 | 0.46 | 0.926 | Os 63% |
| 40 | 5.08 to 6.49 | 2.24 | 0.39 | 0.924 | Os 57% |
| 41 | 5.38 to 6.55 | 2.47 | 0.49 | 0.922 | Pd 54% |
| 42 | 5.65 to 6.58 | 2.35 | 0.51 | 0.920 | Os 53% |
| 43 | 5.87 to 6.63 | 2.27 | 0.45 | 0.919 | Os 58% |
| 44 | 6.17 to 6.66 | 2.20 | 0.39 | 0.917 | Os 62% |
| 45 | 6.32 to 6.73 | 2.08 | 0.39 | 0.915 | Os 69% |
| 46 | 6.36 to 6.98 | 2.09 | 0.40 | 0.912 | Os 63% |
| 47 | 6.40 to 7.00 | 2.03 | 0.39 | 0.911 | Os 69% |
| 48 | 6.42 to 7.00 | 2.21 | 0.57 | 0.910 | Os 63% |

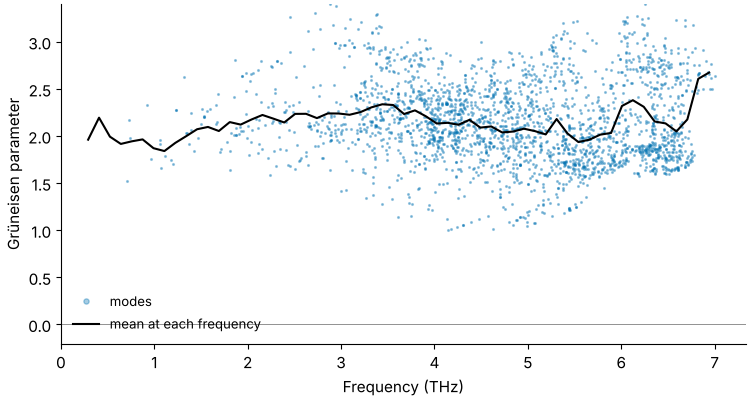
The volume Grüneisen parameters of 2,500 modes of S7 picked at random from the mesh, of which 5 lie outside the plot. A positive one softens as the crystal swells. Modes with a negative one hold 0.0% of the heat capacity at 300 K.

#### Expansion to first order

Warming at a fixed cell builds up a thermal pressure, positive in compression, whose slope with temperature is Σ c·γᵢ/V over the modes, where c is a mode's heat capacity. Letting the cell yield turns that into α = S·Σ c·γ/V. At 300 K, Cv = 2.8477 k per atom and V = 14.246 Å³ per atom, so Cv/V = 2.7598 MPa/K.

| Direction | γ, weighted by heat capacity | Thermal pressure's slope (MPa/K) | α (10⁻⁶/K) |
| --- | --- | --- | --- |
| xx | 2.131 | 5.882 | 5.93 |
| yy | 2.131 | 5.882 | 5.93 |
| zz | 2.190 | 6.043 | 8.18 |
| yz | 0.000 | 0.000 | 0.00 |
| xz | 0.000 | 0.000 | 0.00 |
| xy | 0.000 | 0.000 | 0.00 |

The first three add up to a volume coefficient of 20.0×10⁻⁶/K, and the shears are engineering strains. The tensor's principal values are 5.9, 5.9, 8.2×10⁻⁶/K. Zero-point motion alone swells the static cell by 0.24% in volume. The heat capacity at constant pressure adds T·V·α·C·α, which is 0.0369 k per atom at 300 K.

| T (K) | γ = αBV/Cv | α along a (10⁻⁶/K) | along b | along c | α volume | Volume over the static one (%) | Cp (J/(K mol of atoms)) |
| --- | --- | --- | --- | --- | --- | --- | --- |
| 30 | 2.176 | 0.41 | 0.41 | 0.53 | 1.34 | 0.245 | 1.573 |
| 40 | 2.171 | 0.97 | 0.97 | 1.20 | 3.15 | 0.247 | 3.691 |
| 50 | 2.165 | 1.64 | 1.64 | 2.04 | 5.32 | 0.251 | 6.258 |
| 75 | 2.157 | 3.14 | 3.14 | 4.05 | 10.32 | 0.271 | 12.203 |
| 100 | 2.155 | 4.13 | 4.13 | 5.47 | 13.73 | 0.301 | 16.269 |
| 125 | 2.155 | 4.74 | 4.74 | 6.39 | 15.88 | 0.339 | 18.844 |
| 150 | 2.155 | 5.14 | 5.14 | 6.98 | 17.25 | 0.380 | 20.506 |
| 200 | 2.154 | 5.58 | 5.58 | 7.64 | 18.80 | 0.471 | 22.401 |
| 250 | 2.154 | 5.80 | 5.80 | 7.98 | 19.58 | 0.567 | 23.393 |
| 300 | 2.154 | 5.93 | 5.93 | 8.18 | 20.03 | 0.666 | 23.983 |
| 350 | 2.154 | 6.00 | 6.00 | 8.30 | 20.30 | 0.767 | 24.371 |
| 400 | 2.154 | 6.06 | 6.06 | 8.38 | 20.49 | 0.869 | 24.647 |
| 450 | 2.154 | 6.09 | 6.09 | 8.43 | 20.61 | 0.972 | 24.856 |
| 500 | 2.154 | 6.12 | 6.12 | 8.47 | 20.70 | 1.075 | 25.022 |
| 600 | 2.154 | 6.15 | 6.15 | 8.52 | 20.82 | 1.283 | 25.281 |
| 700 | 2.154 | 6.17 | 6.17 | 8.55 | 20.90 | 1.491 | 25.482 |
| 800 | 2.154 | 6.18 | 6.18 | 8.58 | 20.94 | 1.700 | 25.653 |
| 900 | 2.154 | 6.19 | 6.19 | 8.59 | 20.98 | 1.910 | 25.807 |
| 1000 | 2.154 | 6.20 | 6.20 | 8.60 | 21.00 | 2.120 | 25.949 |

Under 30 K the mesh is too coarse for the few modes that count.

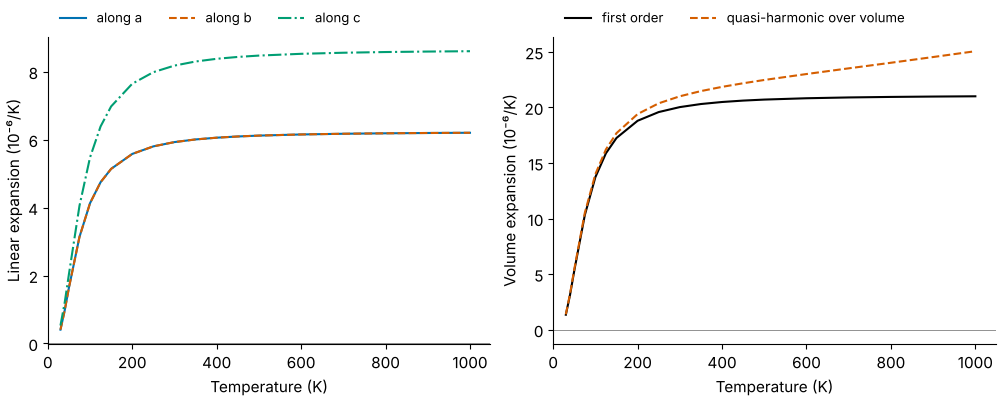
The coefficients of thermal expansion of S7, along the conventional cell's axes to first order (left) and of its volume (right). The quasi-harmonic curve ends where its least free energy leaves the volumes in the fit, or at 1,000 K.

#### The quasi-harmonic approximation over volume

At each of these volumes the cell's shape and the atoms were relaxed in the static potential, and the phonons were calculated again. Energies are in meV per atom, the static one being measured from the static minimum.

| Change (%) | Volume (Å³/atom) | Static energy | Static pressure (GPa) | Lowest mode (THz) | Mean (THz) | Phonons' free energy at 0 K | 300 K | 600 K | 900 K | In the fit |
| --- | --- | --- | --- | --- | --- | --- | --- | --- | --- | --- |
| −3.5 | 13.748 | 17.51 | 11.702 | 0.33 | 5.193 | 32.21 | −15.12 | −141.28 | −307.25 | yes |
| −2.0 | 13.961 | 5.52 | 6.356 | 0.32 | 5.030 | 31.20 | −17.71 | −146.25 | −314.65 | yes |
| −1.0 | 14.104 | 1.35 | 3.071 | 0.32 | 4.924 | 30.54 | −19.45 | −149.60 | −319.63 | yes |
| 0.0 | 14.246 | 0.00 | 0.000 | 0.31 | 4.819 | 29.89 | −21.21 | −152.98 | −324.66 | yes |
| 1.0 | 14.389 | 1.29 | −2.868 | 0.30 | 4.716 | 29.26 | −22.97 | −156.37 | −329.71 | yes |
| 2.0 | 14.531 | 5.04 | −5.543 | 0.30 | 4.616 | 28.63 | −24.73 | −159.78 | −334.78 | yes |
| 3.5 | 14.745 | 14.93 | −9.214 | 0.29 | 4.469 | 27.72 | −27.38 | −164.90 | −342.43 | yes |
| 5.0 | 14.958 | 29.45 | −12.500 | 0.29 | 4.327 | 26.84 | −30.05 | −170.08 | −350.14 | yes |
| 7.0 | 15.243 | 55.17 | −16.318 | 0.28 | 4.146 | 25.72 | −33.64 | −177.07 | −360.57 | yes |
| 9.5 | 15.600 | 95.96 | −20.223 | 0.25 | 3.931 | 24.39 | −38.25 | −186.06 | −374.01 | yes |

The static energy is fitted by a third-order Birch–Murnaghan curve, which gives the calculated pressures within 0.11 GPa, and the phonons' free energy by a parabola, which misses it at 300 K by at most 0.029 meV per atom. Their sum F is least at the equilibrium volume. There B = V·∂²F/∂V², α = (∂s/∂V)/B with s the entropy, and Cp = Cv + T·V·B·α².

| T (K) | Volume (Å³/atom) | B (GPa) | α volume (10⁻⁶/K) | The same to first order | Cp (J/(K mol of atoms)) |
| --- | --- | --- | --- | --- | --- |
| 0 | 14.2800 | 294.1 | 0.0 | 0.0 | 0.000 |
| 50 | 14.2809 | 293.7 | 5.4 | 5.3 | 6.331 |
| 75 | 14.2837 | 293.0 | 10.5 | 10.3 | 12.295 |
| 100 | 14.2883 | 292.1 | 14.0 | 13.7 | 16.355 |
| 125 | 14.2934 | 291.2 | 16.2 | 15.9 | 18.919 |
| 150 | 14.2999 | 290.1 | 17.7 | 17.3 | 20.573 |
| 200 | 14.3128 | 288.1 | 19.4 | 18.8 | 22.458 |
| 250 | 14.3272 | 285.9 | 20.4 | 19.6 | 23.446 |
| 300 | 14.3420 | 283.8 | 21.0 | 20.0 | 24.036 |
| 350 | 14.3573 | 281.6 | 21.5 | 20.3 | 24.426 |
| 400 | 14.3730 | 279.4 | 21.8 | 20.5 | 24.707 |
| 450 | 14.3888 | 277.2 | 22.2 | 20.6 | 24.924 |
| 500 | 14.4050 | 274.9 | 22.5 | 20.7 | 25.100 |
| 600 | 14.4374 | 270.5 | 23.0 | 20.8 | 25.382 |
| 700 | 14.4712 | 266.0 | 23.5 | 20.9 | 25.616 |
| 800 | 14.5054 | 261.4 | 24.0 | 20.9 | 25.827 |
| 900 | 14.5411 | 256.8 | 24.5 | 21.0 | 26.028 |
| 1000 | 14.5772 | 252.2 | 25.1 | 21.0 | 26.226 |

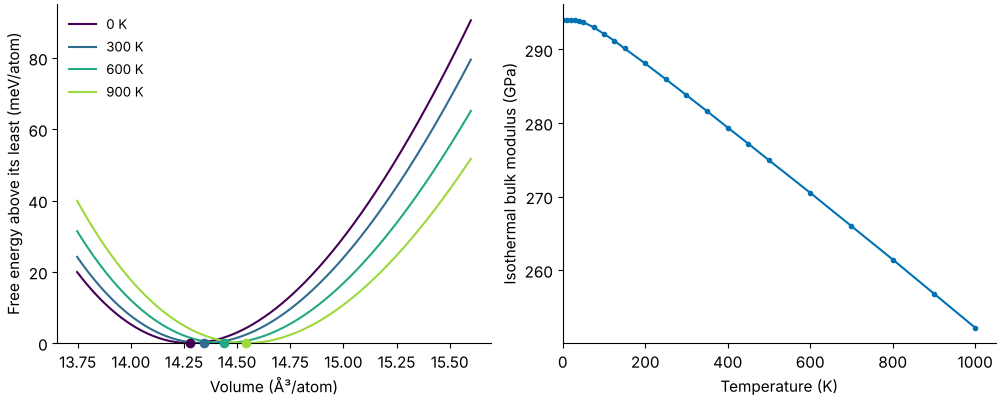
The fitted quasi-harmonic free energy of S7 against volume, each curve measured from its own lowest value, with a dot on each minimum that lies inside the range (left). The bulk modulus is the curvature at the minimum (right).

#### Error bars

The first-order calculation was repeated with a supercell of 1760 atoms, a mesh of 18×18×2 and strains of ±1.0%. Its lowest mode is 0.39 THz. At 300 K the two runs give the following.

| Run | α along a (10⁻⁶/K) | along b | along c | α volume | γ = αBV/Cv | Static B (GPa) | Cp (J/(K mol of atoms)) | Entropy (J/(K mol of atoms)) |
| --- | --- | --- | --- | --- | --- | --- | --- | --- |
| Main | 5.93 | 5.93 | 8.18 | 20.03 | 2.15 | 296.86 | 23.98 | 33.06 |
| Repeated | 5.92 | 5.92 | 8.17 | 20.00 | 2.15 | 297.02 | 23.98 | 33.06 |

The fit over volume was repeated without an outer volume.

| Fit | B (GPa) | α volume (10⁻⁶/K) |
| --- | --- | --- |
| All volumes | 283.79 | 21.00 |
| Without the smallest | 284.83 | 20.90 |
| Without the largest | 283.78 | 21.01 |

| Value | Source | Arithmetic | Change |
| --- | --- | --- | --- |
| Volume expansion, first order (10⁻⁶/K) | supercell, mesh and strain | 20.00 − 20.03 | −0.03 |
| Volume expansion, first order (10⁻⁶/K) | the two theories | 21.00 − 20.03 | 0.97 |
| Volume expansion, quasi-harmonic over volume (10⁻⁶/K) | the two theories | 20.03 − 21.00 | −0.97 |
| Volume expansion, quasi-harmonic over volume (10⁻⁶/K) | the fit's range | 20.90 − 21.00 | −0.10 |
| Grüneisen parameter, αBV/Cv | supercell, mesh and strain | 2.15 − 2.15 | 0.00 |
| Grüneisen parameter, αBV/Cv | the two theories | 0.97 × 0.1076, which is BV/Cv in 10⁶ K | 0.10 |
| Cp (J/(K mol of atoms)) | supercell, mesh and strain | 23.98 − 23.98 | 0.00 |
| Cp (J/(K mol of atoms)) | the expansion's bar | 2 × 0.97/20.03 × 0.31, which is Cp − Cv | 0.03 |
| Vibrational entropy (J/(K mol of atoms)) | supercell, mesh and strain | 33.06 − 33.06 | 0.00 |
| Static bulk modulus (GPa) | supercell, mesh and strain | 297.02 − 296.86 | 0.16 |
| Bulk modulus, quasi-harmonic over volume (GPa) | the fit's range | 284.83 − 283.79 | 1.04 |

A value's bar is the root of the sum of the squares of its changes, and at least one in the last place that is printed.

### The polymorph's values

| At 300 K | Value | Error bar | The bar covers |
| --- | --- | --- | --- |
| Volume expansion, first order (10⁻⁶/K) | 20.0 | ±1.0 | supercell, mesh and strain; the two theories |
| Volume expansion, quasi-harmonic over volume (10⁻⁶/K) | 21.0 | ±1.0 | the two theories; the fit's range |
| Grüneisen parameter, αBV/Cv | 2.15 | ±0.10 | supercell, mesh and strain; the two theories |
| Cp (J/(K mol of atoms)) | 23.98 | ±0.03 | supercell, mesh and strain; the expansion's bar |
| Vibrational entropy (J/(K mol of atoms)) | 33.06 | ±0.01 | supercell, mesh and strain |
| Static bulk modulus (GPa) | 296.9 | ±0.2 | supercell, mesh and strain |
| Bulk modulus, quasi-harmonic over volume (GPa) | 283.8 | ±1.0 | the fit's range |
| Cp (J/(g K)) | 0.151 | ±0.001 | supercell, mesh and strain; the expansion's bar |
| Debye temperature of the hot limit, from the mean square frequency (K) | 308 | not calculated | nothing |

The linear expansion of S7 at 300 K, to first order and in 10⁻⁶/K, is:

| Run | Along a | Along b | Along c | Least principal value | Middle | Greatest |
| --- | --- | --- | --- | --- | --- | --- |
| Main | 5.9 | 5.9 | 8.2 | 5.9 | 5.9 | 8.2 |
| Repeated with other settings | 5.9 | 5.9 | 8.2 | 5.9 | 5.9 | 8.2 |

No bar covers anharmonicity beyond the quasi-harmonic level or the functional's error. Values above room temperature assume that the phase survives. The electrons' heat capacity is left out.

## Thermal conductivity of the lattice of polymorph S7

The phonons here are calculated in the learned interatomic potential that was used for the structure search.

Phonons carry heat in two ways. Each mode travels as a particle until it is scattered, which gives κ = Σ c·v·v·τ/V from its heat capacity c, group velocity v and lifetime τ. Where branches lie closer together than their widths, heat also passes between them like a wave. That second part, the coherence, comes from the terms of the Green–Kubo formula that join two different branches at one wave vector, each weighted by a Lorentzian of their difference in frequency with the sum of their widths. It is negligible in simple crystals, but its share grows with temperature, and it can dominate in large or soft cells. Both need the modes' widths, and so the cubic part of the energy.

### Polymorph S7

The structure (16 atoms in the primitive cell) is at rest in the potential, and its harmonic constants come from a supercell of 3168 atoms.

#### How anharmonic it is

Six supercells were drawn at each temperature from the harmonic phonons' own distribution of displacements, with zero-point motion and without modes under 0.3 THz. The measure is the rms of the force that the harmonic constants miss, over the rms of the whole force. The test's supercell is smaller than the phonons', and has harmonic constants of its own. Perturbation theory is taken here to be rough where that passes 0.4.

| T (K) | All atoms | Pd | Os |
| --- | --- | --- | --- |
| 100 | 0.090 | 0.112 | 0.081 |
| 300 | 0.138 | 0.174 | 0.125 |
| 600 | 0.197 | 0.249 | 0.177 |

#### Third-order force constants

Each atom of the primitive cell was moved by ±0.03 Å along each axis, together with each atom within 5.21 Å of it, in a supercell of 336 atoms. That took 26,496 supercells. From the force F on a third atom, Φ = −[F(+,+) − F(+,−) − F(−,+) + F(−,−)]/(4h²), where h is the step. The constants were kept for the 17,248 ordered sets of three atoms, the first in the primitive cell, that all lie within that range of one another. They should not depend on the order of the three, and averaging over the orders changed them by 0.86%. They should also sum to zero over any one atom, since moving the whole crystal costs nothing. The cut-off breaks that rule slightly, and restoring it changed them by 3.04%.

#### Widths

A mode decays into two others, or merges with one, at a rate given by the golden rule, and its width is that rate over 2π. The sum runs over a mesh of 768 wave vectors, of which 81 are distinct, with tetrahedra for the conservation of energy. Natural isotopes add a width that doesn't depend on temperature. Widths here are full widths in THz, and a lifetime is τ = 1/(2π × width). These are the optical modes at Γ. The rule fails for a mode that is wider than its frequency, and overstates the isotopes' width in a flat branch. Modes within 0.005 THz, as those are that symmetry makes equal, share their mean width.

| Mode | THz | Width at 100 K | 300 K | 600 K | From isotopes | Lifetime at 300 K (ps) |
| --- | --- | --- | --- | --- | --- | --- |
| 4 | 0.71 | 0.0018 | 0.0070 | 0.0144 | 0.0000 | 22.7 |
| 5 | 0.71 | 0.0018 | 0.0070 | 0.0144 | 0.0000 | 22.7 |
| 6 | 0.76 | 0.0008 | 0.0033 | 0.0068 | 0.0000 | 48.7 |
| 7 | 0.76 | 0.0008 | 0.0033 | 0.0068 | 0.0000 | 48.7 |
| 8 | 1.38 | 0.0038 | 0.0155 | 0.0319 | 0.0000 | 10.3 |
| 9 | 1.38 | 0.0038 | 0.0155 | 0.0319 | 0.0000 | 10.3 |
| 10 | 1.48 | 0.0022 | 0.0095 | 0.0197 | 0.0000 | 16.7 |
| 11 | 1.48 | 0.0022 | 0.0095 | 0.0197 | 0.0000 | 16.7 |
| 12 | 1.51 | 0.0014 | 0.0062 | 0.0130 | 0.0000 | 25.5 |
| 13 | 1.70 | 0.0017 | 0.0076 | 0.0158 | 0.0000 | 20.9 |
| 14 | 2.01 | 0.0059 | 0.0240 | 0.0495 | 0.0001 | 6.60 |
| 15 | 2.01 | 0.0059 | 0.0240 | 0.0495 | 0.0001 | 6.60 |
| 16 | 2.11 | 0.0042 | 0.0174 | 0.0361 | 0.0000 | 9.10 |
| 17 | 2.11 | 0.0042 | 0.0174 | 0.0361 | 0.0000 | 9.10 |
| 18 | 2.45 | 0.0069 | 0.0277 | 0.0571 | 0.0002 | 5.70 |
| 19 | 2.45 | 0.0069 | 0.0277 | 0.0571 | 0.0002 | 5.70 |
| 20 | 2.55 | 0.0052 | 0.0214 | 0.0442 | 0.0001 | 7.38 |
| 21 | 2.55 | 0.0052 | 0.0214 | 0.0442 | 0.0001 | 7.38 |
| 22 | 2.87 | 0.0080 | 0.0320 | 0.0658 | 0.0005 | 4.90 |
| 23 | 2.87 | 0.0080 | 0.0320 | 0.0658 | 0.0005 | 4.90 |
| 24 | 2.93 | 0.0042 | 0.0168 | 0.0346 | 0.0002 | 9.38 |
| 25 | 2.98 | 0.0030 | 0.0121 | 0.0250 | 0.0001 | 13.0 |
| 26 | 2.98 | 0.0030 | 0.0121 | 0.0250 | 0.0001 | 13.0 |
| 27 | 3.26 | 0.0047 | 0.0180 | 0.0369 | 0.0007 | 8.52 |
| 28 | 3.52 | 0.0016 | 0.0064 | 0.0131 | 0.0003 | 23.9 |
| 29 | 3.52 | 0.0016 | 0.0064 | 0.0131 | 0.0003 | 23.9 |
| 30 | 4.12 | 0.0012 | 0.0042 | 0.0085 | 0.0005 | 34.1 |
| 31 | 4.12 | 0.0012 | 0.0042 | 0.0085 | 0.0005 | 34.1 |
| 32 | 4.22 | 0.0018 | 0.0054 | 0.0107 | 0.0014 | 23.6 |
| 33 | 4.53 | 0.0026 | 0.0074 | 0.0148 | 0.0015 | 17.8 |
| 34 | 4.58 | 0.0011 | 0.0037 | 0.0074 | 0.0005 | 38.0 |
| 35 | 4.58 | 0.0011 | 0.0037 | 0.0074 | 0.0005 | 38.0 |
| 36 | 4.78 | 0.0010 | 0.0034 | 0.0068 | 0.0008 | 38.0 |
| 37 | 4.78 | 0.0010 | 0.0034 | 0.0068 | 0.0008 | 38.0 |
| 38 | 4.95 | 0.0008 | 0.0027 | 0.0054 | 0.0007 | 46.9 |
| 39 | 4.95 | 0.0008 | 0.0027 | 0.0054 | 0.0007 | 46.9 |
| 40 | 5.19 | 0.0081 | 0.0222 | 0.0439 | 0.0011 | 6.85 |
| 41 | 5.31 | 0.0029 | 0.0080 | 0.0159 | 0.0017 | 16.4 |
| 42 | 5.68 | 0.0039 | 0.0105 | 0.0207 | 0.0011 | 13.8 |
| 43 | 5.83 | 0.0099 | 0.0264 | 0.0522 | 0.0027 | 5.47 |
| 44 | 6.27 | 0.0076 | 0.0200 | 0.0394 | 0.0018 | 7.31 |
| 45 | 6.31 | 0.0141 | 0.0368 | 0.0725 | 0.0036 | 3.94 |
| 46 | 6.64 | 0.0127 | 0.0327 | 0.0643 | 0.0013 | 4.68 |
| 47 | 6.69 | 0.0104 | 0.0269 | 0.0530 | 0.0012 | 5.66 |
| 48 | 6.81 | 0.0252 | 0.0647 | 0.1272 | 0.0005 | 2.44 |

Over the whole mesh at 300 K, with the branches numbered by frequency and the means weighted by heat capacity:

| Branch | Mean THz | Heat capacity (kJ/(m³ K)) | Mean speed (km/s) | Mean width (THz) | Particle conductivity (mW/(m K)) |
| --- | --- | --- | --- | --- | --- |
| 1 | 2.74 | 59.5 | 1.315 | 0.0306 | 322.4 |
| 2 | 2.99 | 59.3 | 1.326 | 0.0247 | 411.9 |
| 3 | 3.10 | 59.2 | 1.187 | 0.0226 | 443.2 |
| 4 | 3.20 | 59.2 | 1.227 | 0.0185 | 415.1 |
| 5 | 3.28 | 59.1 | 1.232 | 0.0163 | 415.6 |
| 6 | 3.36 | 59.1 | 1.182 | 0.0187 | 352.1 |
| 7 | 3.45 | 59.0 | 1.225 | 0.0179 | 423.7 |
| 8 | 3.55 | 58.9 | 1.162 | 0.0157 | 457.4 |
| 9 | 3.61 | 58.9 | 1.206 | 0.0138 | 485.4 |
| 10 | 3.68 | 58.8 | 1.147 | 0.0130 | 484.3 |
| 11 | 3.76 | 58.7 | 1.096 | 0.0135 | 350.7 |
| 12 | 3.83 | 58.7 | 1.093 | 0.0135 | 349.8 |
| 13 | 3.90 | 58.6 | 1.074 | 0.0139 | 341.8 |
| 14 | 3.96 | 58.5 | 1.146 | 0.0147 | 416.7 |
| 15 | 4.03 | 58.5 | 0.993 | 0.0157 | 245.1 |
| 16 | 4.10 | 58.4 | 1.112 | 0.0135 | 447.9 |
| 17 | 4.16 | 58.3 | 1.147 | 0.0121 | 489.7 |
| 18 | 4.25 | 58.3 | 1.042 | 0.0143 | 403.7 |
| 19 | 4.34 | 58.2 | 1.133 | 0.0109 | 555.7 |
| 20 | 4.41 | 58.1 | 1.088 | 0.0112 | 609.4 |
| 21 | 4.50 | 58.0 | 1.041 | 0.0121 | 480.0 |
| 22 | 4.58 | 57.9 | 1.074 | 0.0104 | 654.4 |
| 23 | 4.66 | 57.8 | 1.032 | 0.0095 | 532.9 |
| 24 | 4.75 | 57.7 | 1.036 | 0.0112 | 565.6 |
| 25 | 4.81 | 57.6 | 0.983 | 0.0117 | 474.5 |
| 26 | 4.90 | 57.5 | 1.079 | 0.0097 | 573.3 |
| 27 | 4.99 | 57.4 | 1.061 | 0.0105 | 590.7 |
| 28 | 5.07 | 57.3 | 1.029 | 0.0120 | 490.3 |
| 29 | 5.16 | 57.2 | 1.048 | 0.0129 | 607.3 |
| 30 | 5.25 | 57.1 | 0.870 | 0.0124 | 485.6 |
| 31 | 5.32 | 57.0 | 0.897 | 0.0124 | 503.4 |
| 32 | 5.42 | 56.9 | 0.840 | 0.0112 | 346.0 |
| 33 | 5.51 | 56.8 | 0.849 | 0.0111 | 392.1 |
| 34 | 5.56 | 56.7 | 0.640 | 0.0096 | 263.5 |
| 35 | 5.67 | 56.6 | 0.721 | 0.0151 | 237.4 |
| 36 | 5.77 | 56.4 | 0.811 | 0.0232 | 173.5 |
| 37 | 5.85 | 56.3 | 0.808 | 0.0328 | 225.0 |
| 38 | 5.96 | 56.2 | 0.770 | 0.0392 | 172.9 |
| 39 | 6.02 | 56.1 | 0.717 | 0.0383 | 126.5 |
| 40 | 6.10 | 56.0 | 0.774 | 0.0510 | 109.0 |
| 41 | 6.19 | 55.9 | 0.622 | 0.0581 | 49.3 |
| 42 | 6.27 | 55.7 | 0.630 | 0.0509 | 43.8 |
| 43 | 6.33 | 55.6 | 0.644 | 0.0513 | 51.4 |
| 44 | 6.41 | 55.5 | 0.505 | 0.0464 | 27.6 |
| 45 | 6.48 | 55.4 | 0.484 | 0.0468 | 25.1 |
| 46 | 6.58 | 55.3 | 0.469 | 0.0426 | 23.6 |
| 47 | 6.64 | 55.2 | 0.526 | 0.0432 | 30.9 |
| 48 | 6.67 | 55.1 | 0.519 | 0.0491 | 26.1 |

The heat capacity comes to 2.76 MJ/(m³ K), and the last column to 16.7 W/(m K). The mean mode moves at 0.96 km/s and has a width of 0.022 THz, against a mean spacing between branches of 7.00/48 = 0.15 THz. Weighted by the particle conductivity, the median speed is 1.54 km/s, the median lifetime 17 ps and the median mean free path 29 nm.

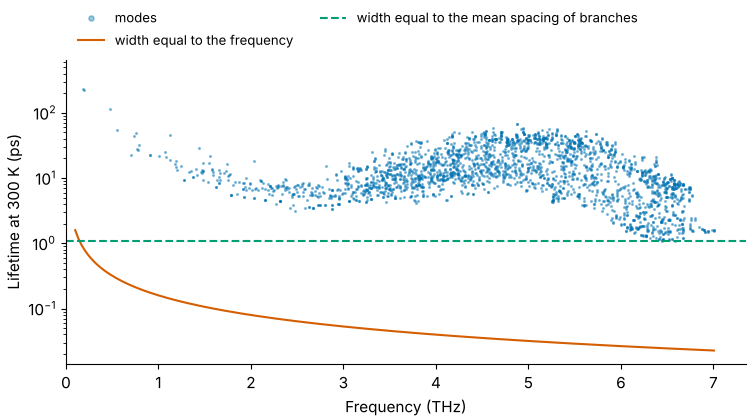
The lifetimes at 300 K of 2,500 modes of S7, picked at random from the mesh's distinct wave vectors. Modes below the dashed line overlap their neighbours, as do some above it where branches crowd. Below the solid line a mode would hardly oscillate, and none of those drawn lies there.

#### The conductivity

Conductivities are in W/(m K). x, y and z are the Cartesian axes in which the conventional cell's unit vectors are a = (1.000, 0.000, 0.000), b = (−0.500, 0.866, 0.000), c = (0.000, 0.000, 1.000).

| T (K) | xx | yy | zz | yz | xz | xy | Mean as particles | Mean between branches | Mean in total | Width ÷ frequency, capped at 100%, mean by heat capacity |
| --- | --- | --- | --- | --- | --- | --- | --- | --- | --- | --- |
| 50 | 82.321 | 82.321 | 28.645 | 0.000 | 0.000 | 0.000 | 64.384 | 0.045 | 64.429 | 0.0% |
| 100 | 49.492 | 49.492 | 12.294 | 0.000 | 0.000 | 0.000 | 36.944 | 0.149 | 37.093 | 0.1% |
| 150 | 38.486 | 38.486 | 8.838 | 0.000 | 0.000 | 0.000 | 28.387 | 0.216 | 28.603 | 0.2% |
| 200 | 31.463 | 31.463 | 7.028 | 0.000 | 0.000 | 0.000 | 23.057 | 0.262 | 23.318 | 0.3% |
| 300 | 22.993 | 22.993 | 5.088 | 0.000 | 0.000 | 0.000 | 16.703 | 0.321 | 17.025 | 0.4% |
| 400 | 18.121 | 18.121 | 4.064 | 0.000 | 0.000 | 0.000 | 13.074 | 0.361 | 13.435 | 0.6% |
| 500 | 14.972 | 14.972 | 3.434 | 0.000 | 0.000 | 0.000 | 10.736 | 0.389 | 11.126 | 0.7% |
| 600 | 12.773 | 12.773 | 3.009 | 0.000 | 0.000 | 0.000 | 9.107 | 0.411 | 9.518 | 0.9% |
| 750 | 10.489 | 10.489 | 2.582 | 0.000 | 0.000 | 0.000 | 7.417 | 0.436 | 7.854 | 1.1% |
| 900 | 8.919 | 8.919 | 2.297 | 0.000 | 0.000 | 0.000 | 6.257 | 0.455 | 6.711 | 1.3% |

At 300 K the principal values are 5.09, 23.0 and 23.0, and the terms between branches give 2% of the mean. From 300 to 600 K the mean goes as T to the power −0.84, where particles with a classical heat capacity would give −1. The value at 50 K hangs on few modes, and is the least sure.

With the heat capacity C, the mean conductivity gives the diffusivity κ/C, which sets how fast a change of temperature spreads, and the effusivity √(κC), which sets how much heat a surface takes up.

| T (K) | κ (W/(m K)) | C (MJ/(m³ K)) | Diffusivity (mm²/s) | Effusivity (W √s/(m² K)) |
| --- | --- | --- | --- | --- |
| 100 | 37.1 | 1.89 | 19.6 | 8370 |
| 300 | 17.0 | 2.76 | 6.17 | 6850 |
| 600 | 9.52 | 2.87 | 3.32 | 5230 |

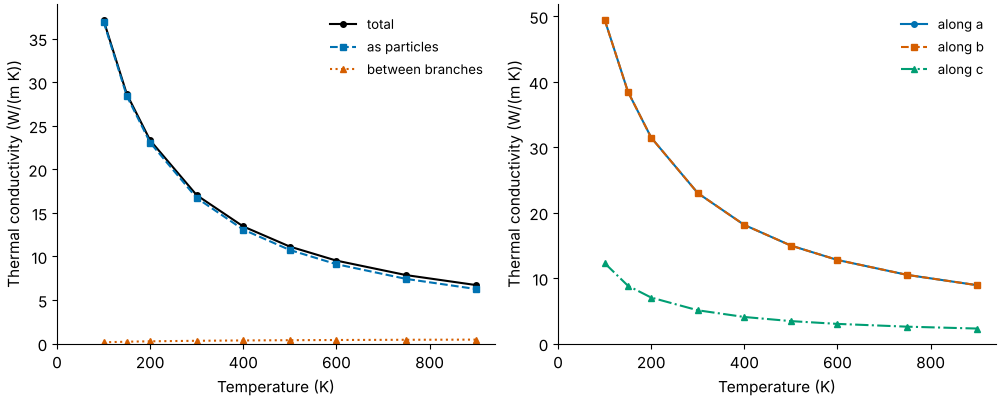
The lattice's thermal conductivity of S7, from the first run (on a mesh, with Lorentzian lines), as the mean over directions with its two parts (left), and in total along the conventional cell's axes (right).

#### Which phonons carry it

| Frequency (THz) | Particle conductivity at 300 K (mW/(m K)) |
| --- | --- |
| 0.00 to 0.35 | 57.6 |
| 0.35 to 0.70 | 129.3 |
| 0.70 to 1.05 | 320.6 |
| 1.05 to 1.40 | 259.8 |
| 1.40 to 1.75 | 623.9 |
| 1.75 to 2.10 | 325.2 |
| 2.10 to 2.45 | 427.6 |
| 2.45 to 2.80 | 499.3 |
| 2.80 to 3.15 | 876.1 |
| 3.15 to 3.50 | 1082.4 |
| 3.50 to 3.85 | 1756.5 |
| 3.85 to 4.20 | 2053.2 |
| 4.20 to 4.55 | 1906.2 |
| 4.55 to 4.90 | 1981.7 |
| 4.90 to 5.25 | 1978.2 |
| 5.25 to 5.60 | 1359.6 |
| 5.60 to 5.96 | 681.4 |
| 5.96 to 6.31 | 222.3 |
| 6.31 to 6.66 | 142.4 |
| 6.66 to 7.01 | 19.8 |

| Mean free path up to (nm) | Share of the particle conductivity |
| --- | --- |
| 1.9 | 0.4% |
| 3.9 | 1.3% |
| 7.7 | 5.6% |
| 15 | 24.4% |
| 31 | 53.6% |
| 62 | 86.5% |
| 124 | 97.6% |
| 247 | 99.0% |
| 495 | 99.3% |

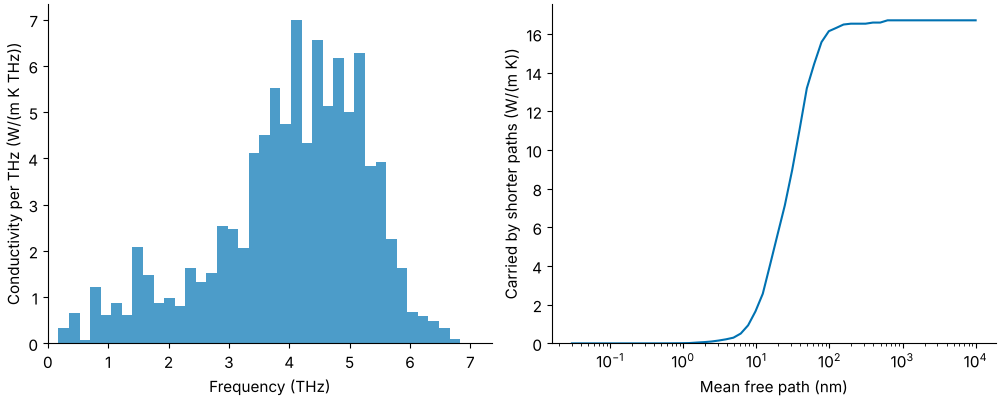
Which phonons of S7 carry the particle part of the conductivity at 300 K, by frequency (left) and accumulated over mean free path (right). Half of it comes from under 4.2 THz, and half from paths shorter than 29 nm.

Walls a distance L apart add a rate of about v/L to each mode. This is the mean conductivity with them, taking the terms between branches as unchanged, beside that of an isotopically pure crystal.

| T (K) | Large crystal | L = 10 nm | L = 30 nm | L = 100 nm | L = 1,000 nm | No isotopes |
| --- | --- | --- | --- | --- | --- | --- |
| 100 | 37.1 | 5.04 | 10.9 | 20.2 | 33.3 | 50.8 |
| 300 | 17.0 | 5.20 | 9.02 | 13.0 | 16.4 | 19.9 |
| 600 | 9.52 | 4.21 | 6.35 | 8.13 | 9.34 | 10.4 |

#### Convergence

At 300 K, as means over directions in W/(m K):

| Run | Wave vectors | Range of the constants (Å) | As particles | Between branches | Total |
| --- | --- | --- | --- | --- | --- |
| Main | 768 | 5.21 | 16.703 | 0.321 | 17.025 |
| Coarser mesh | 432 | 5.21 | 16.732 | 0.360 | 17.092 |
| Coarser mesh and shorter range | 432 | 4.29 | 20.271 | 0.349 | 20.619 |

The runs' differences give an error bar on the mean at 300 K. Where the finer mesh gives more, what a mesh misses is taken to go as its spacing.

| Source | Arithmetic | Change (W/(m K)) |
| --- | --- | --- |
| Mesh | 17.092 − 17.025 | 0.067 |
| Range of the constants | 20.619 − 17.092 | 3.527 |

The root of the sum of their squares is 3.528 W/(m K).

A finite mesh misses the longest sound waves, and relaxation times treat collisions that keep the crystal momentum as if they resisted the flow. Both tend to make the value too low, and leaving out four-phonon scattering and defects makes it too high.

### The polymorph's values

At 300 K the mean is 17 ± 4 W/(m K). That bar is the mean's alone, and covers the mesh and the range of the third-order constants, but those constants weren't tested against DFT for S7. It doesn't cover the harmonic supercell's size, four-phonon scattering, the shift of frequencies with temperature or defects, which may matter more.

At 300 K S7 conducts 23.0, 23.0 and 5.09 W/(m K) along its conventional axes a, b and c. Half of its particle part comes from mean free paths under 29 nm, and grains of 30 nm would bring the mean down to 9.02 W/(m K).

In S7 a shorter range for the third-order constants changes the value by 21%, so it isn't converged in that range. This is the lattice's part alone. If it is a metal, as in the DFT that relaxed it, the electrons carry heat too and scatter the phonons, and both are left out. The values are for a perfect crystal, and assume that the phase survives at each temperature.

The mesh misses the longest sound waves, which its part of the bar doesn't cover. In other structures that left the conductivity too low as a rule, most of all when cold.

## Inelastic neutron scattering of polymorph S7

The phonons here are calculated in the learned interatomic potential that was used for the structure search.

A neutron that creates a phonon loses that phonon's energy, so the scattering at each momentum transfer Q maps the spectrum. For one mode of angular frequency ω and eigenvector e, the strength is |Σ b·exp(−Q·U·Q/2)·(Q·e)/√m|²·(n + 1)·ħ/(2ω). Σ runs over the primitive cell's N atoms, b is the natural element's coherent scattering length in pymatgen's table, U the atom's mean square displacement, m its mass and n the mode's occupation. The dynamical matrix is taken at Q with the atoms' positions in its phases, so e already holds the phase factor through which the atoms interfere. S(Q, E) is the sum of the strengths in an energy bin, averaged over the directions of Q, and divided by N and by the bin's width. Modes under 0.1 THz are left out.

### Polymorph S7

The phonons are the learned potential's, from a supercell of 3168 atoms. In each of 40 shells of Q, 0.25 1/Å thick, 100 vectors were drawn at random. The table gives S(Q, E) in thousandths of fm² per meV and atom, averaged over ranges of Q in 1/Å. Empty rows are skipped. Below the optical modes the scattering comes from few of the vectors, and is the least sure. Warming fills the low modes, but its thermal factor also weakens every one-phonon line, so the warm spectrum can lie under the cold one at high energies.

| Energy (meV) | 20 K, Q 0 to 2 | 20 K, Q 2 to 4 | 20 K, Q 4 to 6 | 20 K, Q 6 to 8 | 20 K, Q 8 to 10 | 300 K, Q 2 to 10 |
| --- | --- | --- | --- | --- | --- | --- |
| 0.0 to 0.8 | 0.0 | 0.0 | 0.0 | 1.7 | 47.7 | 130.5 |
| 0.8 to 1.5 | 0.0 | 0.0 | 0.5 | 2.0 | 0.3 | 6.8 |
| 1.5 to 2.3 | 0.1 | 4.4 | 0.1 | 3.0 | 31.9 | 80.5 |
| 2.3 to 3.0 | 0.0 | 1.9 | 0.1 | 3.3 | 18.9 | 41.6 |
| 3.0 to 3.8 | 0.1 | 1.1 | 10.9 | 2.7 | 35.1 | 75.6 |
| 3.8 to 4.5 | 0.0 | 2.2 | 6.2 | 8.4 | 34.9 | 68.8 |
| 4.5 to 5.3 | 0.1 | 5.9 | 12.4 | 14.2 | 50.3 | 99.3 |
| 5.3 to 6.0 | 0.1 | 6.2 | 4.7 | 9.5 | 29.3 | 53.4 |
| 6.0 to 6.8 | 0.1 | 6.8 | 18.1 | 21.0 | 39.8 | 83.7 |
| 6.8 to 7.5 | 0.1 | 7.8 | 21.2 | 21.8 | 58.0 | 95.8 |
| 7.5 to 8.3 | 0.1 | 6.6 | 17.8 | 20.5 | 65.0 | 90.3 |
| 8.3 to 9.0 | 0.2 | 8.2 | 24.9 | 36.8 | 51.0 | 92.1 |
| 9.0 to 9.8 | 0.1 | 8.2 | 20.1 | 55.6 | 51.7 | 96.7 |
| 9.8 to 10.5 | 0.2 | 10.4 | 30.0 | 54.4 | 85.6 | 120.3 |
| 10.5 to 11.3 | 0.2 | 10.0 | 37.6 | 55.1 | 96.9 | 126.4 |
| 11.3 to 12.0 | 0.2 | 14.0 | 39.8 | 59.2 | 98.3 | 126.4 |
| 12.0 to 12.8 | 0.2 | 17.2 | 36.8 | 68.4 | 119.0 | 137.8 |
| 12.8 to 13.5 | 0.3 | 24.4 | 63.5 | 117.7 | 191.2 | 218.2 |
| 13.5 to 14.3 | 0.7 | 30.5 | 78.2 | 139.3 | 213.3 | 244.5 |
| 14.3 to 15.1 | 1.0 | 36.1 | 98.5 | 187.4 | 272.0 | 303.4 |
| 15.1 to 15.8 | 0.9 | 33.2 | 84.4 | 178.2 | 238.9 | 264.1 |
| 15.8 to 16.6 | 1.2 | 38.8 | 117.4 | 208.6 | 299.0 | 319.5 |
| 16.6 to 17.3 | 1.4 | 39.4 | 98.5 | 206.0 | 295.8 | 298.4 |
| 17.3 to 18.1 | 1.7 | 39.8 | 111.0 | 233.0 | 337.2 | 327.4 |
| 18.1 to 18.8 | 1.9 | 33.5 | 96.3 | 180.5 | 273.8 | 258.3 |
| 18.8 to 19.6 | 2.3 | 33.4 | 90.9 | 171.9 | 290.1 | 252.1 |
| 19.6 to 20.3 | 2.8 | 34.6 | 93.8 | 169.3 | 267.5 | 239.3 |
| 20.3 to 21.1 | 3.2 | 29.2 | 85.2 | 152.9 | 268.6 | 221.0 |
| 21.1 to 21.8 | 3.8 | 28.5 | 78.7 | 141.2 | 225.9 | 191.6 |
| 21.8 to 22.6 | 4.4 | 31.1 | 86.8 | 152.1 | 249.3 | 205.3 |
| 22.6 to 23.3 | 4.5 | 30.0 | 78.9 | 141.3 | 245.2 | 193.0 |
| 23.3 to 24.1 | 4.3 | 21.1 | 58.6 | 124.5 | 169.1 | 142.6 |
| 24.1 to 24.8 | 5.9 | 21.5 | 50.6 | 103.4 | 172.7 | 129.9 |
| 24.8 to 25.6 | 6.6 | 20.9 | 44.5 | 101.2 | 169.3 | 120.8 |
| 25.6 to 26.3 | 9.8 | 25.9 | 70.4 | 145.3 | 241.6 | 172.0 |
| 26.3 to 27.1 | 9.9 | 25.5 | 71.6 | 147.5 | 263.3 | 178.7 |
| 27.1 to 27.8 | 8.4 | 17.8 | 47.2 | 95.2 | 187.6 | 120.6 |
| 27.8 to 28.6 | 2.0 | 4.5 | 10.3 | 21.2 | 39.0 | 25.0 |
| 28.6 to 29.3 | 0.4 | 0.9 | 1.9 | 2.9 | 8.5 | 4.4 |

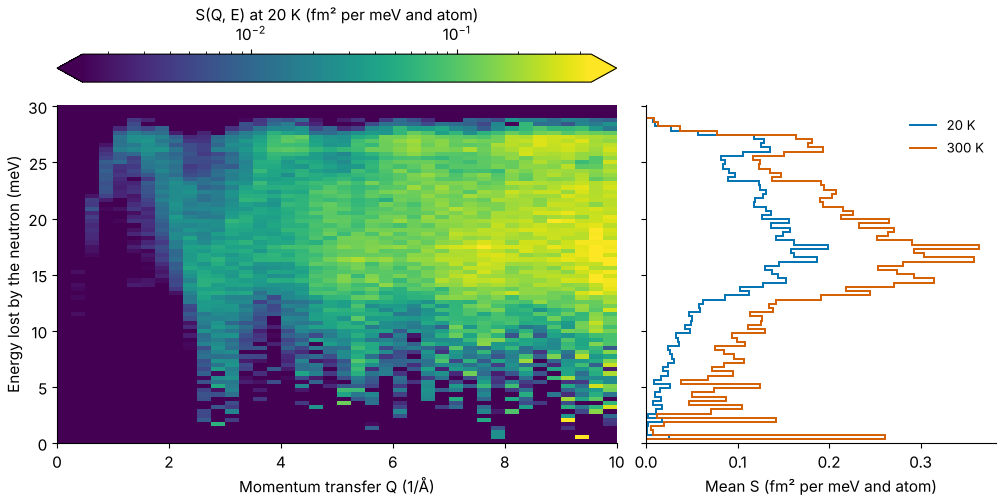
The coherent one-phonon scattering by a powder of S7 at 20 K (left, on a logarithmic scale), and its mean over Q from 2 to 10 1/Å at two temperatures (right). The speckle comes from sampling 100 vectors in each shell of Q.

These are the peaks of the mean spectrum at 20 K. A peak is a bin, 0.38 meV wide, that stands over three combined standard errors above the dip between it and any higher one. The search starts after the first bin that lies wholly above 0.1 THz, and at most the ten highest are listed.

| Energy (meV) | THz | S (fm² per meV and atom) | Standard error of S over ten batches of directions |
| --- | --- | --- | --- |
| 16.4 | 3.96 | 0.1866 | ±0.0055 |
| 17.5 | 4.23 | 0.1986 | ±0.0078 |
| 19.8 | 4.78 | 0.1561 | ±0.0050 |
| 26.2 | 6.32 | 0.1358 | ±0.0029 |

### Limits

The bars cover the sampling alone. Incoherent scattering, absorption, scattering by several phonons and the modes' widths are left out, as is which Q and E an instrument can reach.

## Powder patterns and thermal motion of polymorph S7

DFT here is VASP in r²SCAN+rVV10.

The phonons here are calculated in the learned interatomic potential that was used for the structure search.

A powder pattern is how a laboratory would recognise the phase. The lines' places follow from the cell by Bragg's law, λ = 2d sin θ, and their strengths from the structure factor F = Σ f·exp(−2π² g·U·g)·exp(2πi g·r), summed over the atoms. Here g is the reciprocal vector of length 1/d, r an atom's place, U its tensor of mean square displacements, and f its scattering strength. For X-rays f starts at the atomic number and falls with sin θ/λ, and for neutrons it's a fixed length, which doesn't grow with the atomic number. Both come from standard tables for neutral, natural atoms. The wavelength is set to λ = 1.5406 Å (copper Kα₁) throughout.

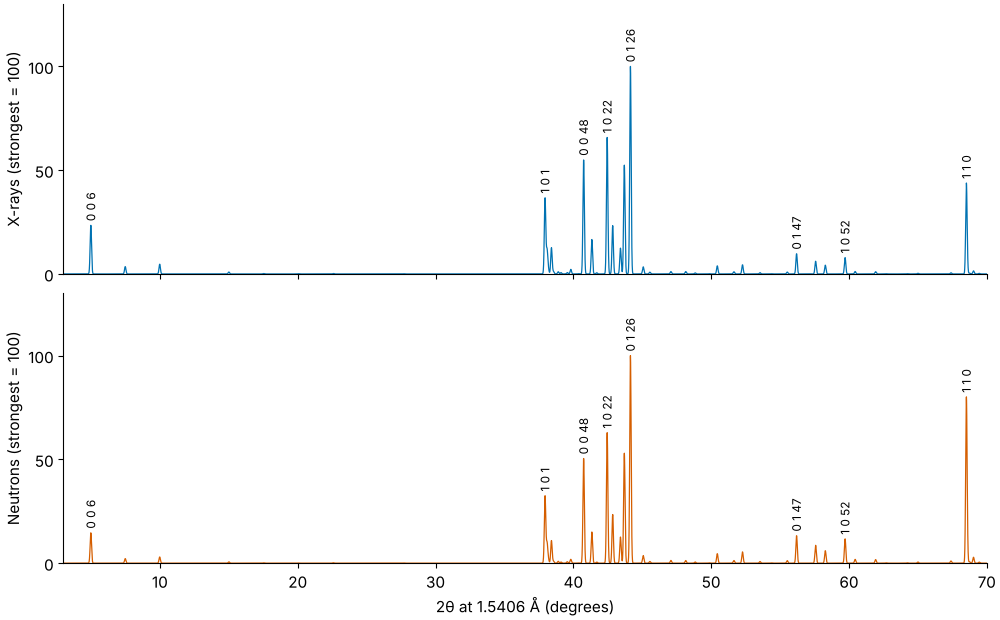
The calculated powder pattern of S7, for X-rays (top) and neutrons (bottom). Lines are given a full width of 0.12°, and some strong peaks are labelled, in the conventional cell of S7, by the reflection that adds the most at their top.

### Polymorph S7

DFT's static cell, in R-3m, has a = 2.731, b = 2.731 and c = 105.918 Å, with α = 90.0°, β = 90.0° and γ = 120.0°. The thermal strain comes from the learned potential's phonons in twelve strained cells. To first order it is the elastic compliance times Σ E·γ/V, where E is a mode's energy with its zero-point part, γ its Grüneisen tensor and V the volume. At 300 K that gives 0.20%, 0.20% and 0.27% along a, b and c. The cell then has a = 2.737, b = 2.737 and c = 106.208 Å, with α = 90.0°, β = 90.0° and γ = 120.0°, which is 0.7% larger in volume. The fractional coordinates are left as DFT's.

#### Thermal motion

An atom of mass m has U = Σ E·e·e*/(m·ω²), averaged over the mesh's wave vectors and summed over the branches, where E is a mode's energy with its zero-point part and e the atom's part of its eigenvector. These come from the learned potential's harmonic phonons, on a mesh of 24×24×2. A finite mesh misses a little of the longest waves' motion. At 300 K the distinct sites have the following, in Å², with B = 8π²U for the mean.

| Element and Wyckoff letter | x | y | z | Least U | Middle | Greatest | Mean U | B |
| --- | --- | --- | --- | --- | --- | --- | --- | --- |
| Pd c | 0.0000 | 0.0000 | 0.1559 | 0.0046 | 0.0048 | 0.0048 | 0.0047 | 0.37 |
| Pd c | 0.0000 | 0.0000 | 0.1125 | 0.0033 | 0.0039 | 0.0039 | 0.0037 | 0.29 |
| Pd c | 0.3333 | 0.6667 | 0.1343 | 0.0044 | 0.0049 | 0.0049 | 0.0047 | 0.37 |
| Os c | 0.3333 | 0.6667 | 0.3232 | 0.0017 | 0.0017 | 0.0018 | 0.0018 | 0.14 |
| Os c | 0.0000 | 0.0000 | 0.2620 | 0.0017 | 0.0017 | 0.0019 | 0.0018 | 0.14 |
| Os c | 0.3333 | 0.6667 | 0.2824 | 0.0018 | 0.0018 | 0.0019 | 0.0018 | 0.15 |
| Os c | 0.0000 | 0.0000 | 0.3028 | 0.0018 | 0.0018 | 0.0019 | 0.0018 | 0.14 |
| Os c | 0.3333 | 0.6667 | 0.0912 | 0.0023 | 0.0025 | 0.0025 | 0.0025 | 0.20 |

| T (K) | Mean U of Pd | Mean U of Os |
| --- | --- | --- |
| 0 | 0.0012 | 0.0006 |
| 100 | 0.0018 | 0.0008 |
| 200 | 0.0030 | 0.0013 |
| 300 | 0.0044 | 0.0019 |
| 400 | 0.0058 | 0.0025 |
| 600 | 0.0086 | 0.0038 |
| 900 | 0.0128 | 0.0056 |

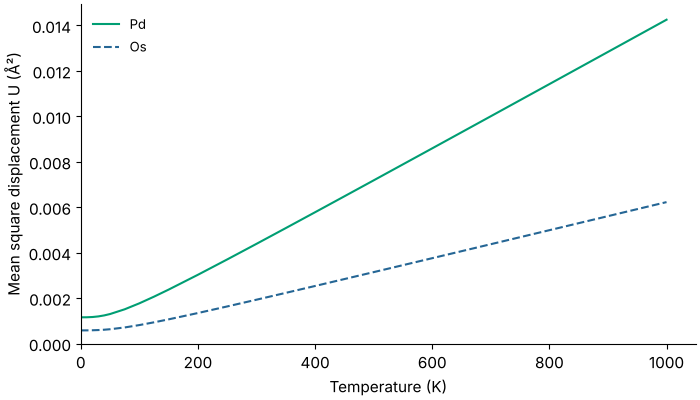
The harmonic mean square displacement along one direction in S7, averaged over directions and over each element's atoms. What remains at 0 K is zero-point motion.

#### The strongest X-ray line, worked through

For 0 1 26, d = 2.0500 Å, so 2θ = 44.14° and sin θ/λ = 0.2439 per Å. Each element's sum is over its atoms in the calculated cell of 16, and holds their phases and thermal factors.

| Element | f (electrons) | Sum, real part | Imaginary part |
| --- | --- | --- | --- |
| Pd | 34.64 | 4.650 | 0.000 |
| Os | 60.97 | 7.855 | 0.000 |

Adding f times each sum gives |F| = 640.0 electrons. The line's strength is |F|² times the number of equivalent reflections, 6, times the Lorentz and polarisation factor (1 + cos²2θ)/(sin²θ·cos θ) = 11.6. Neutrons have the same form without the factor 1 + cos²2θ.

#### Lines

From 2θ = 3.1° to 70°, 36 distinct reflections reach 1% of the strongest for X-rays or for neutrons. Reflections that overlap are listed apart.

| h k l | d (Å) | 2θ (°) | Equivalents | X-ray F (electrons) | X-ray strength (strongest = 100) | Neutron F (fm) | Neutron strength (strongest = 100) |
| --- | --- | --- | --- | --- | --- | --- | --- |
| 0 0 6 | 17.7013 | 4.99 | 2 | 56.3 | 23.4 | 8.9 | 14.6 |
| 0 0 9 | 11.8008 | 7.49 | 2 | 32.8 | 3.5 | 5.2 | 2.2 |
| 0 0 12 | 8.8506 | 9.99 | 2 | 50.6 | 4.7 | 8.0 | 3.0 |
| 1 0 1 | 2.3695 | 37.94 | 6 | 301.8 | 31.2 | 51.1 | 27.5 |
| 0 1 2 | 2.3677 | 37.97 | 6 | 134.4 | 6.2 | 23.1 | 5.6 |
| 1 0 4 | 2.3607 | 38.09 | 6 | 171.1 | 9.9 | 28.4 | 8.4 |
| 0 0 45 | 2.3602 | 38.10 | 2 | 97.2 | 1.1 | 14.9 | 0.8 |
| 0 1 5 | 2.3555 | 38.18 | 6 | 87.5 | 2.6 | 14.1 | 2.1 |
| 1 0 7 | 2.3417 | 38.41 | 6 | 194.8 | 12.6 | 32.5 | 10.9 |
| 0 1 8 | 2.3332 | 38.56 | 6 | 58.5 | 1.1 | 9.5 | 0.9 |
| 1 0 10 | 2.3132 | 38.90 | 6 | 57.5 | 1.1 | 9.4 | 0.9 |
| 0 1 14 | 2.2623 | 39.81 | 6 | 84.8 | 2.2 | 13.8 | 1.8 |
| 0 0 48 | 2.2127 | 40.75 | 2 | 751.0 | 54.9 | 127.8 | 50.4 |
| 1 0 19 | 2.1821 | 41.34 | 6 | 242.4 | 16.6 | 40.8 | 15.0 |
| 1 0 22 | 2.1275 | 42.45 | 6 | 496.8 | 65.8 | 85.4 | 62.8 |
| 0 1 23 | 2.1086 | 42.85 | 6 | 298.5 | 23.3 | 52.6 | 23.4 |
| 0 0 51 | 2.0825 | 43.42 | 2 | 383.6 | 12.4 | 67.5 | 12.6 |
| 1 0 25 | 2.0698 | 43.70 | 6 | 458.1 | 52.4 | 80.5 | 53.0 |
| 0 1 26 | 2.0500 | 44.14 | 6 | 640.0 | 100.0 | 111.5 | 100.0 |
| 1 0 28 | 2.0100 | 45.07 | 6 | 121.5 | 3.4 | 21.7 | 3.6 |
| 0 1 32 | 1.9288 | 47.08 | 6 | 73.8 | 1.1 | 13.5 | 1.3 |
| 1 0 34 | 1.8881 | 48.15 | 6 | 75.9 | 1.2 | 13.5 | 1.3 |
| 0 1 38 | 1.8077 | 50.44 | 6 | 147.1 | 3.9 | 26.7 | 4.6 |
| 1 0 40 | 1.7681 | 51.65 | 6 | 76.6 | 1.0 | 14.0 | 1.2 |
| 0 1 41 | 1.7486 | 52.27 | 6 | 163.0 | 4.4 | 30.0 | 5.4 |
| 1 0 46 | 1.6538 | 55.52 | 6 | 79.1 | 0.9 | 14.9 | 1.2 |
| 0 1 47 | 1.6355 | 56.20 | 6 | 262.7 | 9.7 | 49.6 | 13.2 |
| 1 0 49 | 1.5995 | 57.58 | 6 | 214.2 | 6.1 | 40.7 | 8.6 |
| 0 1 50 | 1.5818 | 58.28 | 6 | 180.3 | 4.2 | 34.4 | 6.0 |
| 1 0 52 | 1.5472 | 59.72 | 6 | 253.2 | 7.9 | 48.9 | 11.7 |
| 0 1 53 | 1.5303 | 60.45 | 6 | 99.4 | 1.2 | 19.4 | 1.8 |
| 1 0 55 | 1.4971 | 61.93 | 6 | 97.8 | 1.1 | 19.2 | 1.7 |
| 0 1 62 | 1.3884 | 67.40 | 6 | 77.3 | 0.6 | 16.0 | 1.0 |
| 1 1 0 | 1.3684 | 68.52 | 6 | 679.4 | 42.1 | 138.7 | 77.2 |
| 1 1 3 | 1.3674 | 68.58 | 12 | 130.5 | 3.1 | 25.8 | 5.3 |
| 1 0 64 | 1.3594 | 69.03 | 6 | 123.0 | 1.4 | 25.7 | 2.6 |

### Limits

Texture, absorption, anomalous scattering and diffuse scattering are left out.

## Local structure and the atoms' vibrations of polymorph S7

The phonons here are calculated in the learned interatomic potential that was used for the structure search.

Total scattering and X-ray absorption fine structure see distances between atoms, blurred by vibration. Neighbours tend to move together, so the blur is less than their separate motions would give. For two atoms joined by the unit vector d, the mean square relative displacement is σ² = d·U₁·d + d·U₂·d − 2⟨(d·u₁)(d·u₂)⟩, where U is an atom's own mean square displacement and the last term is summed over all the phonons with their phases.

### Polymorph S7

The phonons are the learned potential's, from a supercell of 3168 atoms and a mesh of 24×24×2 wave vectors. Distances are those of its static structure, with no thermal expansion.

#### Near contacts

Each row is a set of contacts that symmetry makes equal, in the first shell of its two elements. Two elements are listed if their shortest distance is within 1.25 times the larger of their nearest-neighbour distances. A shell ends at the widest gap in their distances that begins within 1.35 times the shortest. σ² is in Å². The last column is the share of the two atoms' separate motion at 300 K that their moving together removes.

| Pair | Length (Å) | In the primitive cell | σ² at 20 K | σ² at 100 K | σ² at 200 K | σ² at 300 K | σ² at 450 K | σ² at 600 K | Correlation |
| --- | --- | --- | --- | --- | --- | --- | --- | --- | --- |
| Pd–Pd | 2.732 | 6 | 0.0019 | 0.0024 | 0.0039 | 0.0055 | 0.0081 | 0.0107 | 42% |
| Pd–Pd | 2.732 | 6 | 0.0018 | 0.0022 | 0.0035 | 0.0049 | 0.0071 | 0.0094 | 38% |
| Pd–Pd | 2.732 | 6 | 0.0019 | 0.0025 | 0.0040 | 0.0057 | 0.0083 | 0.0110 | 42% |
| Pd–Pd | 2.753 | 3 | 0.0020 | 0.0025 | 0.0041 | 0.0058 | 0.0085 | 0.0112 | 38% |
| Pd–Pd | 2.763 | 6 | 0.0020 | 0.0026 | 0.0042 | 0.0060 | 0.0087 | 0.0115 | 35% |
| Pd–Pd | 2.784 | 6 | 0.0020 | 0.0025 | 0.0041 | 0.0058 | 0.0085 | 0.0112 | 28% |
| Pd–Os | 2.753 | 6 | 0.0015 | 0.0019 | 0.0030 | 0.0043 | 0.0063 | 0.0084 | 27% |
| Os–Os | 2.640 | 6 | 0.0010 | 0.0012 | 0.0018 | 0.0026 | 0.0038 | 0.0050 | 39% |
| Os–Os | 2.671 | 3 | 0.0010 | 0.0011 | 0.0017 | 0.0024 | 0.0034 | 0.0045 | 34% |
| Os–Os | 2.673 | 6 | 0.0010 | 0.0011 | 0.0017 | 0.0024 | 0.0035 | 0.0046 | 34% |
| Os–Os | 2.673 | 6 | 0.0010 | 0.0011 | 0.0017 | 0.0024 | 0.0035 | 0.0046 | 36% |
| Os–Os | 2.686 | 6 | 0.0010 | 0.0012 | 0.0018 | 0.0025 | 0.0036 | 0.0048 | 33% |
| Os–Os | 2.732 | 6 | 0.0010 | 0.0012 | 0.0019 | 0.0026 | 0.0038 | 0.0051 | 23% |
| Os–Os | 2.732 | 6 | 0.0010 | 0.0012 | 0.0018 | 0.0025 | 0.0037 | 0.0049 | 27% |
| Os–Os | 2.732 | 6 | 0.0010 | 0.0013 | 0.0020 | 0.0028 | 0.0040 | 0.0053 | 23% |
| Os–Os | 2.732 | 6 | 0.0010 | 0.0012 | 0.0019 | 0.0027 | 0.0039 | 0.0052 | 23% |
| Os–Os | 2.732 | 6 | 0.0013 | 0.0017 | 0.0028 | 0.0040 | 0.0060 | 0.0079 | 21% |

Where a shell is narrow, a measurement sees its thermal σ² and the static variance of its lengths added together. By kind, and split at any gap of over 0.2 Å, these are:

| Pair | Contacts in the primitive cell | Mean length (Å) | Static variance (Å²) | Thermal σ² at 20 K (Å²) | At 300 K | Range of lengths (Å) | Range of σ² at 300 K |
| --- | --- | --- | --- | --- | --- | --- | --- |
| Pd–Pd | 33 | 2.749 | 0.0004 | 0.0019 | 0.0056 | 2.732 to 2.784 | 0.0049 to 0.0060 |
| Pd–Os | 6 | 2.753 | 0.0000 | 0.0015 | 0.0043 | 2.753 to 2.753 | 0.0043 to 0.0043 |
| Os–Os | 57 | 2.702 | 0.0011 | 0.0010 | 0.0027 | 2.640 to 2.732 | 0.0024 to 0.0040 |

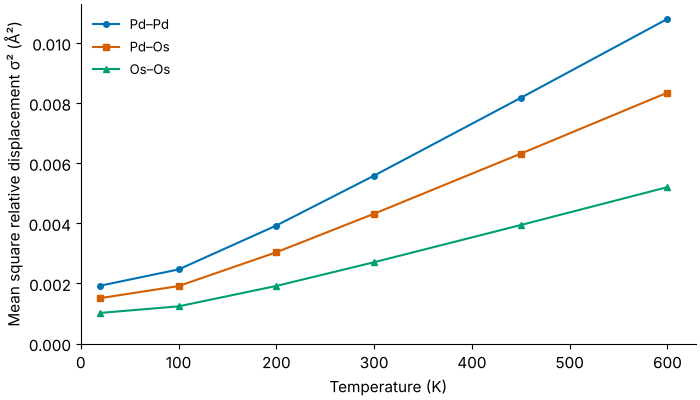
The mean σ² of each kind of near contact in S7. A stiff bond has a small value that rises slowly.

#### Pair distribution

Every pair within 13.5 Å adds a Gaussian of variance σ² at its distance. With ρᵢⱼ(r) the pairs of two elements per Å and per atom, each counted from both of its atoms, ρ the atoms per Å³ and w an element's weight, G(r) = Σ wᵢ·wⱼ·ρᵢⱼ(r)/(⟨w⟩²·r) − 4πr·ρ. Here ρ = 1/14.246. For X-rays w is taken as the atomic number, and for neutrons it is the natural element's scattering length in pymatgen's table. At 300 K, in 1/Å²:

| r (Å) | X-rays | neutrons |
| --- | --- | --- |
| 1.20 | −1.06 | −1.06 |
| 1.30 | −1.15 | −1.15 |
| 1.40 | −1.23 | −1.23 |
| 1.50 | −1.32 | −1.32 |
| 1.60 | −1.41 | −1.41 |
| 1.70 | −1.50 | −1.50 |
| 1.80 | −1.59 | −1.59 |
| 1.90 | −1.68 | −1.68 |
| 2.00 | −1.76 | −1.76 |
| 2.10 | −1.85 | −1.85 |
| 2.20 | −1.94 | −1.94 |
| 2.30 | −2.03 | −2.03 |
| 2.40 | −2.12 | −2.12 |
| 2.50 | −2.09 | −2.08 |
| 2.60 | 4.91 | 5.13 |
| 2.70 | 24.92 | 25.57 |
| 2.80 | 8.19 | 8.08 |
| 2.90 | −1.77 | −1.84 |
| 3.00 | −2.62 | −2.63 |
| 3.10 | −2.73 | −2.73 |
| 3.20 | −2.82 | −2.82 |
| 3.30 | −2.91 | −2.91 |
| 3.40 | −3.00 | −3.00 |
| 3.50 | −3.09 | −3.09 |
| 3.60 | −3.16 | −3.16 |
| 3.70 | −2.10 | −2.07 |
| 3.80 | 5.95 | 6.23 |
| 3.90 | 1.47 | 1.44 |
| 4.00 | −2.76 | −2.83 |
| 4.10 | −3.53 | −3.54 |
| 4.20 | −3.31 | −3.30 |
| 4.30 | −1.76 | −1.66 |
| 4.40 | −3.07 | −3.04 |
| 4.50 | −3.47 | −3.50 |
| 4.60 | 1.83 | 1.87 |
| 4.70 | 21.08 | 21.63 |
| 4.80 | 5.70 | 5.60 |
| 4.90 | −3.25 | −3.34 |
| 5.00 | −2.03 | −1.92 |
| 5.10 | 6.32 | 6.83 |
| 5.20 | −0.77 | −0.67 |
| 5.30 | −2.24 | −2.41 |
| 5.40 | 1.35 | 1.30 |
| 5.50 | 2.09 | 2.18 |
| 5.60 | −4.13 | −4.17 |
| 5.70 | −4.97 | −4.98 |
| 5.80 | −5.11 | −5.11 |
| 5.90 | −4.87 | −4.88 |
| 6.00 | 0.67 | 0.72 |
| 6.10 | 8.27 | 8.45 |
| 6.20 | −2.11 | −2.26 |
| 6.30 | −3.12 | −3.08 |
| 6.40 | 3.23 | 3.63 |
| 6.50 | −2.18 | −2.14 |
| 6.60 | 0.70 | 0.77 |
| 6.70 | 3.34 | 3.51 |
| 6.80 | −3.84 | −3.89 |
| 6.90 | −0.56 | −0.39 |
| 7.00 | 1.85 | 2.06 |
| 7.10 | 1.05 | 0.96 |
| 7.20 | 20.51 | 21.02 |
| 7.30 | 5.31 | 5.27 |
| 7.40 | −4.75 | −4.89 |
| 7.50 | −5.72 | −5.78 |
| 7.60 | −4.50 | −4.48 |
| 7.70 | 0.87 | 1.10 |
| 7.80 | −3.52 | −3.53 |
| 7.90 | −5.39 | −5.48 |
| 8.00 | −5.36 | −5.48 |

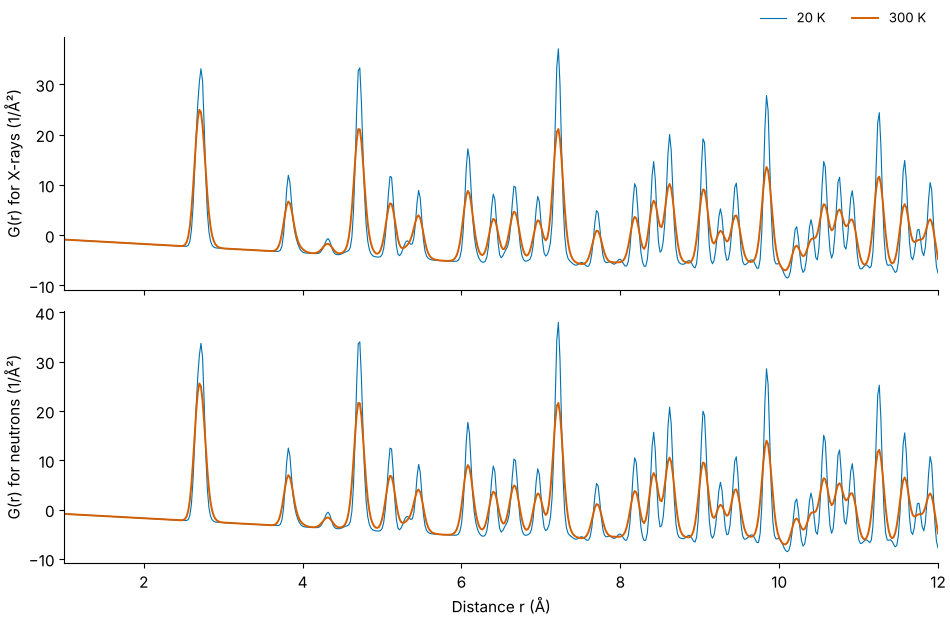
The reduced pair distribution function of S7 at 20 and 300 K, weighted for X-rays and for neutrons. The peaks' widths come from harmonic vibration alone, with no instrument's blur.

#### Kinetic energies and isotopes

An atom's kinetic energy K is half of its share of every mode's energy, and its mean force constant is its mass times its mean square angular frequency. K exceeds the classical 3kT/2 by an amount that, when hot, goes as the force constant over the mass, so among one element's sites the stiffest draws the heavy isotopes most. Modes too soft to count elsewhere are given their classical energy here. For a nominal isotope one unit heavier than the element's mean mass m, whether or not it has one, ln β = (K/kT − 3/2)/(m + 1), to first order in the mass. For the first site below at 300 K that is (40.637/25.852 − 1.5)/(106.42 + 1) = 0.67×10⁻³. Between two phases at equilibrium the difference of their 1000 ln β is the vibrational part of the fractionation, per thousand. In the heaviest elements the nucleus's size matters more.

| Element | Atoms | Nearest neighbour (Å) | K at 20 K (meV) | K at 300 K | K at 600 K | Force constant (N/m) | 1000 ln β at 300 K | At 600 K |
| --- | --- | --- | --- | --- | --- | --- | --- | --- |
| Pd | 2 | 2.732 | 14.159 | 40.637 | 78.494 | 159 | 0.67 | 0.17 |
| Pd | 2 | 2.732 | 15.074 | 40.841 | 78.598 | 176 | 0.74 | 0.19 |
| Pd | 2 | 2.732 | 13.830 | 40.548 | 78.449 | 151 | 0.64 | 0.16 |
| Os | 2 | 2.671 | 15.878 | 41.011 | 78.684 | 341 | 0.45 | 0.11 |
| Os | 2 | 2.640 | 16.248 | 41.123 | 78.741 | 359 | 0.47 | 0.12 |
| Os | 2 | 2.673 | 15.555 | 40.922 | 78.638 | 327 | 0.43 | 0.11 |
| Os | 2 | 2.673 | 15.642 | 40.942 | 78.649 | 331 | 0.44 | 0.11 |
| Os | 2 | 2.640 | 13.252 | 40.354 | 78.350 | 240 | 0.32 | 0.08 |

### Limits

The motion is harmonic, so the peaks are symmetric. These values have no error bar of their own.

## Optical properties of Os5Pd3 in polymorph S7

It is one ordered structure, in space group R-3m.

#### Set-up

The cell has 16 atoms, and these vectors in Å, which fix the axes x, y and z and all fractional coordinates: a₁ = (-2.7314, 0.0000, 0.0000); a₂ = (1.3657, -2.3655, 0.0000); a₃ = (1.3657, 0.7885, 35.3059). The ground state is that of r²SCAN+rVV10 in VASP, at 600 eV on a 14×14×1 mesh, with 268 valence electrons.

(This output is printed above, under “Charges and bonding of Os5Pd3 in polymorph S7”.)

Its density was then held while many empty bands were found on other meshes. ε₂ is the sum of the squared dipoles of all the vertical transitions at each energy, broadened by Gaussians of 0.2 eV, and ε₁ follows from it by the Kramers–Kronig relation. This treats electrons and holes as independent, so it has no excitons, no local fields and no transitions that need a phonon. These are the optical run's main settings.

```
ENCUT = 600
NBANDS = 213
ISMEAR = 0
SIGMA = 0.2
METAGGA = R2SCAN
LUSE_VDW = True
BPARAM = 11.95
CPARAM = 0.0093
ICHARG = 11
LOPTICS = True
OMEGAMAX = 120
NEDOS = 12001
CSHIFT = 0.01
```

#### Convergence

Bands cross the Fermi level, so there is no gap, and the free electrons screen light with a plasma energy ωp, which their velocities at the Fermi level set. The run has no spin. Magnetic order or a larger cell, which it doesn't allow, could open a gap. A run is complete up to its top band's lowest level, measured from the Fermi level, and VASP rounds the number of bands up to suit its processors.

On the 8×8×2 mesh VASP gives this tensor of ωp², in eV²:

```
 plasma frequency squared (from intraband transitions)
      30.279       0.000       0.000
       0.000      30.279      -0.000
       0.000      -0.000      11.893
```

On the 9×9×2 mesh VASP gives this tensor of ωp², in eV²:

```
 plasma frequency squared (from intraband transitions)
      35.037       0.000       0.000
       0.000      35.037      -0.000
       0.000      -0.000       9.574
```

On the 10×10×2 mesh VASP gives this tensor of ωp², in eV²:

```
 plasma frequency squared (from intraband transitions)
      58.204       0.000       0.000
       0.000      58.204      -0.000
       0.000      -0.000       9.921
```

| Mesh | Distinct points | Bands | Complete to (eV) | ωp² along x (eV²) | Along y | Along z |
| --- | --- | --- | --- | --- | --- | --- |
| 8×8×2 | 37 | 216 | 21.7 | 30.28 | 30.28 | 11.89 |
| 9×9×2 | 50 | 216 | 21.82 | 35.04 | 35.04 | 9.57 |
| 10×10×2 | 56 | 224 | 23.65 | 58.20 | 58.20 | 9.92 |

A metal's sums are rough, so the meshes are averaged. The free electrons add −ωp² / (ω (ω + iγ)) to the tensor, with an assumed damping γ of 0.1 eV. VASP's mean ωp² is 30.936 eV², whose root is 5.56 eV.

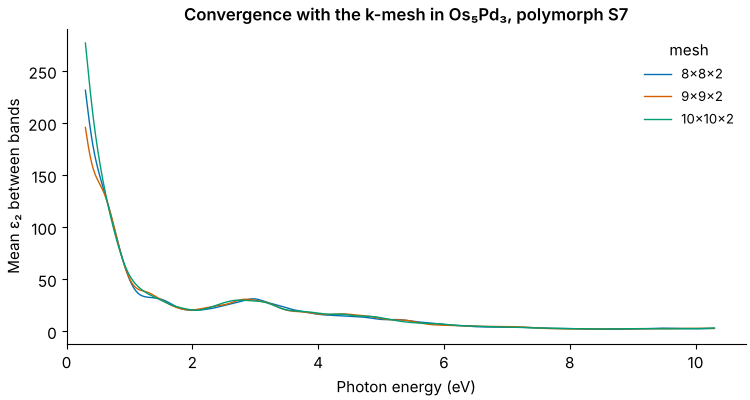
The mean ε₂ of transitions between bands on each k-mesh, as calculated, with no shift and no further smoothing.

#### The spectrum

These are rows of VASP's imaginary part, every 0.1 eV and then every 0.5, on the 10×10×2 mesh, which has only the transitions between bands.

```
  frequency dependent IMAGINARY DIELECTRIC FUNCTION (independent particle, no local field effects) density-density
     E(ev)      X         Y         Z        XY        YZ        ZX
    0.100000  213.097152  213.097152  277.956389    0.000000    0.000000   -0.000001
    0.200000  279.428111  279.428111  386.762455    0.000000    0.000000   -0.000001
    0.300000  232.224714  232.224714  367.292590    0.000000    0.000000   -0.000001
    0.400000  164.514448  164.514448  325.486003    0.000000    0.000000   -0.000002
    0.500000  112.708548  112.708548  292.922153    0.000000    0.000000   -0.000002
    0.600000   79.394594   79.394594  256.758235    0.000000    0.000000   -0.000002
    0.700000   60.975377   60.975377  210.028542    0.000000    0.000000   -0.000001
    0.800000   50.465148   50.465148  160.635773    0.000000    0.000000   -0.000001
    0.900000   42.868753   42.868753  117.968493    0.000000    0.000000   -0.000001
    1.000000   37.625658   37.625658   86.920017    0.000000    0.000000   -0.000000
    1.100000   33.994295   33.994295   68.397161    0.000000    0.000000   -0.000000
    1.200000   30.355835   30.355835   59.172353    0.000000    0.000000   -0.000000
    1.300000   27.000576   27.000576   54.164616    0.000000    0.000000   -0.000000
    1.400000   24.783163   24.783163   49.435576    0.000000    0.000000   -0.000000
    1.500000   23.390031   23.390031   43.371989    0.000000    0.000000   -0.000000
    1.600000   22.432953   22.432953   36.504679    0.000000    0.000000   -0.000000
    1.700000   21.829069   21.829069   30.584453    0.000000    0.000000   -0.000000
    1.800000   21.315469   21.315469   26.505272    0.000000    0.000000   -0.000000
    1.900000   20.717655   20.717655   23.567691    0.000000    0.000000   -0.000000
    2.000000   20.368405   20.368405   21.237404    0.000000    0.000000   -0.000000
    2.100000   20.820735   20.820735   19.990211    0.000000   -0.000000    0.000000
    2.200000   22.308600   22.308600   20.209050    0.000000   -0.000000    0.000000
    2.300000   24.656836   24.656836   21.303574    0.000000   -0.000000    0.000000
    2.400000   27.265575   27.265575   22.467147    0.000000   -0.000000    0.000000
    2.500000   29.631149   29.631149   23.457477    0.000000   -0.000000    0.000000
    2.600000   31.664556   31.664556   24.111775    0.000000   -0.000000    0.000000
    2.700000   32.948707   32.948707   24.176068    0.000000   -0.000000    0.000000
    2.800000   33.108847   33.108847   23.941530    0.000000   -0.000000    0.000000
    2.900000   32.525105   32.525105   24.044384    0.000000   -0.000000    0.000000
    3.000000   31.696118   31.696118   24.527608    0.000000   -0.000000    0.000000
    3.100000   30.588882   30.588882   24.894064    0.000000   -0.000000    0.000000
    3.200000   28.582322   28.582322   24.609088    0.000000   -0.000000    0.000000
    3.300000   25.606492   25.606492   23.443218    0.000000   -0.000000    0.000000
    3.400000   22.797933   22.797933   21.673775    0.000000   -0.000000    0.000000
    3.500000   21.172794   21.172794   19.874011    0.000000   -0.000000    0.000000
    3.600000   20.678567   20.678567   18.374706    0.000000   -0.000000    0.000000
    3.700000   20.678554   20.678554   17.042820    0.000000   -0.000000    0.000000
    3.800000   20.641984   20.641984   15.821321    0.000000   -0.000000    0.000000
    3.900000   20.227184   20.227184   14.900723    0.000000   -0.000000    0.000000
    4.000000   19.305474   19.305474   14.315976    0.000000   -0.000000    0.000000
    4.100000   18.294890   18.294890   14.018478    0.000000   -0.000000    0.000000
    4.200000   17.851976   17.851976   14.047990    0.000000   -0.000000    0.000000
    4.300000   18.014525   18.014525   14.102863    0.000000   -0.000000    0.000000
    4.400000   18.038127   18.038127   13.611939    0.000000   -0.000000    0.000000
    4.500000   17.358240   17.358240   12.669332    0.000000   -0.000000    0.000000
    4.600000   16.422755   16.422755   12.105351    0.000000   -0.000000    0.000000
    4.700000   15.836068   15.836068   12.424479    0.000000   -0.000000    0.000000
    4.800000   15.302732   15.302732   13.238064    0.000000   -0.000000    0.000000
    4.900000   14.323020   14.323020   13.763374    0.000000   -0.000000    0.000000
    5.000000   12.998697   12.998697   13.586640    0.000000    0.000000   -0.000000
    5.100000   11.641836   11.641836   12.836298    0.000000    0.000000   -0.000000
    5.200000   10.383698   10.383698   11.856303    0.000000    0.000000   -0.000000
    5.300000    9.244049    9.244049   11.079602    0.000000    0.000000   -0.000000
    5.400000    8.244526    8.244526   10.774180    0.000000    0.000000   -0.000000
    5.500000    7.478062    7.478062   10.620907    0.000000    0.000000   -0.000000
    5.600000    7.070819    7.070819   10.171843    0.000000    0.000000   -0.000000
    5.700000    7.004920    7.004920    9.516384    0.000000    0.000000   -0.000000
    5.800000    7.056574    7.056574    8.912627    0.000000    0.000000   -0.000000
    5.900000    6.949519    6.949519    8.316827    0.000000    0.000000   -0.000000
    6.000000    6.572309    6.572309    7.616088    0.000000    0.000000   -0.000000
    6.100000    6.079721    6.079721    6.857139    0.000000    0.000000   -0.000000
    6.200000    5.719216    5.719216    6.130723    0.000000    0.000000   -0.000000
    6.300000    5.580676    5.580676    5.462262    0.000000   -0.000000    0.000000
    6.400000    5.534746    5.534746    4.874064    0.000000   -0.000000    0.000000
    6.500000    5.386642    5.386642    4.436388    0.000000   -0.000000    0.000000
    6.600000    5.098669    5.098669    4.208186    0.000000   -0.000000    0.000000
    6.700000    4.782923    4.782923    4.188613    0.000000   -0.000000    0.000000
    6.800000    4.545666    4.545666    4.282060    0.000000   -0.000000    0.000000
    6.900000    4.423481    4.423481    4.308400    0.000000   -0.000000    0.000000
    7.000000    4.357713    4.357713    4.153076    0.000000   -0.000000    0.000000
    7.100000    4.224456    4.224456    3.877151    0.000000   -0.000000    0.000000
    7.200000    3.967671    3.967671    3.618657    0.000000   -0.000000    0.000000
    7.300000    3.681357    3.681357    3.459552    0.000000   -0.000000    0.000000
    7.400000    3.488115    3.488115    3.390018    0.000000   -0.000000    0.000000
    7.500000    3.388645    3.388645    3.332211    0.000000   -0.000000    0.000000
    7.600000    3.328006    3.328006    3.221851    0.000000   -0.000000    0.000000
    7.700000    3.258481    3.258481    3.070516    0.000000   -0.000000    0.000000
    7.800000    3.106964    3.106964    2.923402    0.000000   -0.000000    0.000000
    7.900000    2.883510    2.883510    2.825832    0.000000   -0.000000    0.000000
    8.000000    2.709759    2.709759    2.815220    0.000000    0.000000   -0.000000
    8.100000    2.632179    2.632179    2.854759    0.000000    0.000000   -0.000000
    8.200000    2.567287    2.567287    2.837989    0.000000    0.000000   -0.000000
    8.300000    2.452750    2.452750    2.725480    0.000000    0.000000   -0.000000
    8.400000    2.348599    2.348599    2.588209    0.000000    0.000000   -0.000000
    8.500000    2.337475    2.337475    2.505107    0.000000    0.000000   -0.000000
    8.600000    2.397903    2.397903    2.496279    0.000000    0.000000   -0.000000
    8.700000    2.465950    2.465950    2.538260    0.000000    0.000000   -0.000000
    8.800000    2.550409    2.550409    2.594581    0.000000    0.000000   -0.000000
    8.900000    2.672467    2.672467    2.651598    0.000000    0.000000    0.000000
    9.000000    2.761962    2.761962    2.736533    0.000000   -0.000000    0.000000
    9.100000    2.738692    2.738692    2.852506    0.000000    0.000000   -0.000000
    9.200000    2.614917    2.614917    2.921852    0.000000    0.000000   -0.000000
    9.300000    2.465780    2.465780    2.906566    0.000000    0.000000   -0.000000
    9.400000    2.360418    2.360418    2.879512    0.000000    0.000000   -0.000000
    9.500000    2.325718    2.325718    2.867412    0.000000    0.000000   -0.000000
    9.600000    2.384142    2.384142    2.825221    0.000000    0.000000   -0.000000
    9.700000    2.541148    2.541148    2.761887    0.000000    0.000000   -0.000000
    9.800000    2.698900    2.698900    2.723151    0.000000    0.000000   -0.000000
    9.900000    2.756982    2.756982    2.732509    0.000000   -0.000000    0.000000
   10.000000    2.768068    2.768068    2.809148    0.000000    0.000000   -0.000000
   10.100000    2.852153    2.852153    2.963396    0.000000    0.000000   -0.000000
   10.200000    3.042819    3.042819    3.161673    0.000000    0.000000   -0.000000
   10.300000    3.263048    3.263048    3.333230    0.000000    0.000000   -0.000000
   10.500000    3.431031    3.431031    3.366108    0.000000   -0.000000    0.000000
   11.000000    3.381792    3.381792    3.519250    0.000000    0.000000   -0.000000
   11.500000    3.501521    3.501521    3.098341    0.000000   -0.000000    0.000000
   12.000000    2.665141    2.665141    3.113232    0.000000    0.000000   -0.000000
   12.500000    2.584528    2.584528    3.056624    0.000000    0.000000   -0.000000
   13.000000    2.814824    2.814824    2.789154    0.000000   -0.000000    0.000000
   13.500000    2.402621    2.402621    2.691243    0.000000    0.000000   -0.000000
   14.000000    2.257708    2.257708    2.489240    0.000000    0.000000   -0.000000
   14.500000    2.127892    2.127892    2.483315    0.000000    0.000000   -0.000000
   15.000000    2.216382    2.216382    2.512639    0.000000    0.000000   -0.000000
   15.500000    2.039420    2.039420    2.565593    0.000000    0.000000   -0.000000
   16.000000    2.017333    2.017333    2.365244    0.000000    0.000000   -0.000000
   16.500000    2.160707    2.160707    3.233399    0.000000    0.000000   -0.000000
   17.000000    2.611801    2.611801    2.903580    0.000000    0.000000   -0.000000
   17.500000    3.379118    3.379118    3.242598    0.000000   -0.000000    0.000000
   18.000000    3.932003    3.932003    3.792706    0.000000   -0.000000    0.000000
   18.500000    4.094138    4.094138    3.038029    0.000000   -0.000000    0.000000
   19.000000    3.714396    3.714396    3.228154    0.000000   -0.000000    0.000000
   19.500000    3.950317    3.950317    3.384262    0.000000   -0.000000    0.000000
   20.000000    3.455399    3.455399    3.277335    0.000000   -0.000000    0.000000
   20.500000    2.962512    2.962512    2.874915    0.000000   -0.000000    0.000000
   21.000000    2.588418    2.588418    2.478095    0.000000   -0.000000    0.000000
   21.500000    2.136795    2.136795    2.376226    0.000000    0.000000   -0.000000
```

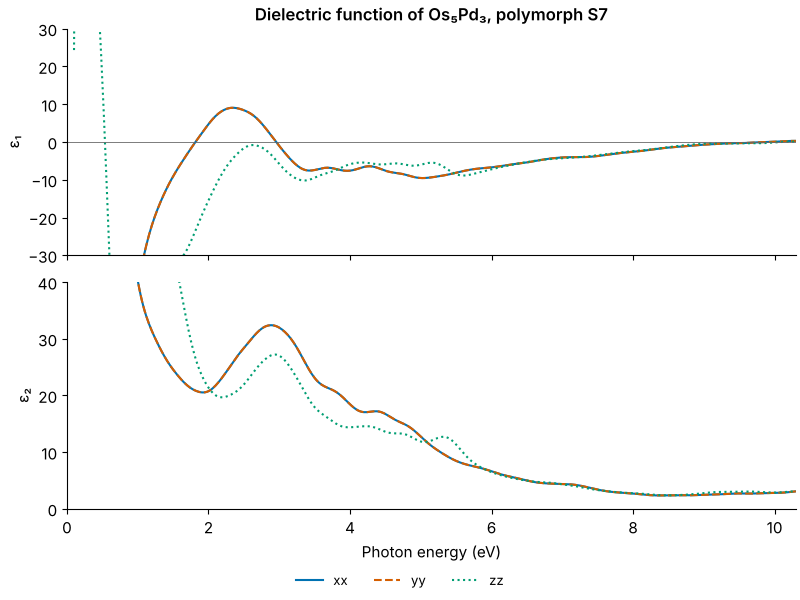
The real (top) and imaginary (bottom) diagonal parts of the dielectric tensor from independent transitions in r²SCAN+rVV10, with the free electrons' term. It is drawn from 0.1 eV, with the scales cut.

The table gives the tensor that results, in the axes above, each value as a mean over 0.02 eV. The complex index is n + ik = √ε, the absorption coefficient is α = 4πk/λ, and the reflectance face on is |(√ε − 1)/(√ε + 1)|². In the table n, k and α are those of the mean of the tensor's diagonal, and R is the mean over its three principal polarisations.

| Energy (eV) | ε₁ xx | ε₁ yy | ε₁ zz | ε₂ xx | ε₂ yy | ε₂ zz | n | k | α (1/µm) | R (%) |
| --- | --- | --- | --- | --- | --- | --- | --- | --- | --- | --- |
| 0.2 | -680.32 | -680.32 | 123.94 | 627.02 | 627.02 | 477.68 | 12.188 | 23.681 | 48.00 | 92.5 |
| 0.3 | -365.46 | -365.46 | 80.52 | 316.56 | 316.56 | 381.28 | 9.614 | 17.585 | 53.47 | 91.0 |
| 0.4 | -234.23 | -234.23 | 50.03 | 188.91 | 188.91 | 324.54 | 8.156 | 14.353 | 58.19 | 89.9 |
| 0.5 | -159.45 | -159.45 | 16.42 | 123.78 | 123.78 | 297.50 | 7.313 | 12.422 | 62.95 | 89.1 |
| 0.6 | -111.65 | -111.65 | -30.19 | 88.72 | 88.72 | 270.04 | 6.593 | 11.312 | 68.79 | 88.1 |
| 0.7 | -80.51 | -80.51 | -73.00 | 69.81 | 69.81 | 224.27 | 5.753 | 10.541 | 74.79 | 86.9 |
| 0.8 | -61.36 | -61.36 | -93.45 | 58.27 | 58.27 | 168.02 | 4.851 | 9.777 | 79.28 | 85.6 |
| 0.9 | -48.78 | -48.78 | -91.10 | 48.55 | 48.55 | 118.56 | 4.039 | 8.899 | 81.18 | 84.4 |
| 1.0 | -38.19 | -38.19 | -76.27 | 40.32 | 40.32 | 83.89 | 3.459 | 7.928 | 80.35 | 82.8 |
| 1.1 | -29.04 | -29.04 | -58.06 | 34.83 | 34.83 | 64.17 | 3.190 | 6.992 | 77.95 | 80.1 |
| 1.2 | -22.07 | -22.07 | -43.47 | 31.38 | 31.38 | 56.10 | 3.163 | 6.262 | 76.16 | 76.9 |
| 1.3 | -16.89 | -16.89 | -35.78 | 28.70 | 28.70 | 53.15 | 3.190 | 5.776 | 76.11 | 74.0 |
| 1.4 | -12.69 | -12.69 | -32.98 | 26.42 | 26.42 | 50.03 | 3.160 | 5.426 | 76.99 | 71.5 |
| 1.5 | -9.11 | -9.11 | -32.03 | 24.57 | 24.57 | 45.36 | 3.076 | 5.120 | 77.84 | 69.2 |
| 1.6 | -6.03 | -6.03 | -30.98 | 23.02 | 23.02 | 39.22 | 2.957 | 4.805 | 77.93 | 67.0 |
| 1.7 | -3.16 | -3.16 | -28.35 | 21.76 | 21.76 | 32.62 | 2.858 | 4.441 | 76.53 | 64.6 |
| 1.8 | -0.42 | -0.42 | -24.18 | 20.93 | 20.93 | 27.26 | 2.843 | 4.053 | 73.94 | 62.1 |
| 1.9 | 2.18 | 2.18 | -19.67 | 20.54 | 20.54 | 23.69 | 2.922 | 3.694 | 71.14 | 59.7 |
| 2.0 | 4.70 | 4.70 | -15.48 | 20.75 | 20.75 | 21.38 | 3.085 | 3.397 | 68.86 | 57.7 |
| 2.1 | 6.85 | 6.85 | -11.58 | 21.74 | 21.74 | 20.03 | 3.308 | 3.200 | 68.10 | 56.3 |
| 2.2 | 8.29 | 8.29 | -8.11 | 23.26 | 23.26 | 19.67 | 3.540 | 3.116 | 69.48 | 55.5 |
| 2.3 | 8.99 | 8.99 | -5.37 | 25.02 | 25.02 | 20.02 | 3.737 | 3.125 | 72.85 | 55.2 |
| 2.4 | 8.95 | 8.95 | -3.26 | 26.80 | 26.80 | 20.76 | 3.882 | 3.192 | 77.64 | 55.4 |
| 2.5 | 8.40 | 8.40 | -1.66 | 28.37 | 28.37 | 21.92 | 3.984 | 3.290 | 83.37 | 56.0 |
| 2.6 | 7.46 | 7.46 | -0.86 | 29.87 | 29.87 | 23.51 | 4.051 | 3.424 | 90.24 | 56.9 |
| 2.7 | 5.92 | 5.92 | -1.04 | 31.25 | 31.25 | 25.10 | 4.063 | 3.593 | 98.32 | 58.1 |
| 2.8 | 3.80 | 3.80 | -2.00 | 32.15 | 32.15 | 26.37 | 4.010 | 3.769 | 106.96 | 59.4 |
| 2.9 | 1.40 | 1.40 | -3.66 | 32.39 | 32.39 | 27.14 | 3.895 | 3.932 | 115.59 | 60.6 |
| 3.0 | -1.04 | -1.04 | -5.80 | 31.96 | 31.96 | 27.01 | 3.728 | 4.065 | 123.61 | 61.8 |
| 3.1 | -3.34 | -3.34 | -7.80 | 30.95 | 30.95 | 25.88 | 3.524 | 4.152 | 130.46 | 62.8 |
| 3.2 | -5.36 | -5.36 | -9.27 | 29.39 | 29.39 | 24.08 | 3.298 | 4.188 | 135.84 | 63.6 |
| 3.3 | -6.87 | -6.87 | -10.08 | 27.31 | 27.31 | 21.93 | 3.064 | 4.163 | 139.24 | 64.0 |
| 3.4 | -7.55 | -7.55 | -10.11 | 25.02 | 25.02 | 19.71 | 2.857 | 4.070 | 140.24 | 63.9 |
| 3.5 | -7.42 | -7.42 | -9.47 | 23.08 | 23.08 | 17.92 | 2.715 | 3.934 | 139.56 | 63.1 |
| 3.6 | -6.98 | -6.98 | -8.68 | 21.88 | 21.88 | 16.79 | 2.646 | 3.814 | 139.18 | 62.2 |
| 3.7 | -6.83 | -6.83 | -8.10 | 21.26 | 21.26 | 15.91 | 2.601 | 3.744 | 140.41 | 61.7 |
| 3.8 | -7.15 | -7.15 | -7.45 | 20.64 | 20.64 | 15.04 | 2.537 | 3.700 | 142.49 | 61.4 |
| 3.9 | -7.55 | -7.55 | -6.60 | 19.65 | 19.65 | 14.48 | 2.460 | 3.645 | 144.07 | 61.0 |
| 4.0 | -7.59 | -7.59 | -5.88 | 18.44 | 18.44 | 14.37 | 2.392 | 3.570 | 144.74 | 60.4 |
| 4.1 | -7.16 | -7.16 | -5.51 | 17.44 | 17.44 | 14.46 | 2.358 | 3.489 | 144.97 | 59.7 |
| 4.2 | -6.60 | -6.60 | -5.46 | 17.04 | 17.04 | 14.56 | 2.361 | 3.434 | 146.19 | 59.0 |
| 4.3 | -6.45 | -6.45 | -5.68 | 17.14 | 17.14 | 14.50 | 2.367 | 3.434 | 149.68 | 59.0 |
| 4.4 | -6.92 | -6.92 | -5.93 | 17.17 | 17.17 | 14.11 | 2.330 | 3.466 | 154.58 | 59.6 |
| 4.5 | -7.61 | -7.61 | -5.90 | 16.72 | 16.72 | 13.58 | 2.252 | 3.480 | 158.74 | 60.2 |
| 4.6 | -8.06 | -8.06 | -5.70 | 15.97 | 15.97 | 13.32 | 2.176 | 3.466 | 161.59 | 60.5 |
| 4.7 | -8.33 | -8.33 | -5.74 | 15.32 | 15.32 | 13.29 | 2.118 | 3.457 | 164.70 | 60.8 |
| 4.8 | -8.75 | -8.75 | -6.09 | 14.73 | 14.73 | 13.05 | 2.042 | 3.469 | 168.77 | 61.5 |
| 4.9 | -9.27 | -9.27 | -6.29 | 13.86 | 13.86 | 12.44 | 1.932 | 3.465 | 172.08 | 62.3 |
| 5.0 | -9.54 | -9.54 | -6.02 | 12.73 | 12.73 | 11.86 | 1.820 | 3.418 | 173.20 | 62.7 |
| 5.1 | -9.49 | -9.49 | -5.57 | 11.60 | 11.60 | 11.83 | 1.743 | 3.349 | 173.14 | 62.7 |
| 5.2 | -9.24 | -9.24 | -5.57 | 10.64 | 10.64 | 12.29 | 1.695 | 3.300 | 173.93 | 62.8 |
| 5.3 | -8.94 | -8.94 | -6.31 | 9.81 | 9.81 | 12.68 | 1.642 | 3.280 | 176.20 | 63.4 |
| 5.4 | -8.58 | -8.58 | -7.52 | 9.07 | 9.07 | 12.41 | 1.559 | 3.265 | 178.68 | 64.2 |
| 5.5 | -8.14 | -8.14 | -8.54 | 8.44 | 8.44 | 11.33 | 1.458 | 3.225 | 179.79 | 64.8 |
| 5.6 | -7.71 | -7.71 | -8.90 | 7.97 | 7.97 | 9.87 | 1.363 | 3.156 | 179.13 | 64.9 |
| 5.7 | -7.34 | -7.34 | -8.65 | 7.63 | 7.63 | 8.59 | 1.293 | 3.074 | 177.57 | 64.8 |
| 5.8 | -7.08 | -7.08 | -8.18 | 7.33 | 7.33 | 7.66 | 1.242 | 2.997 | 176.21 | 64.5 |
| 5.9 | -6.90 | -6.90 | -7.69 | 7.01 | 7.01 | 6.99 | 1.194 | 2.931 | 175.28 | 64.3 |
| 6.0 | -6.73 | -6.73 | -7.23 | 6.61 | 6.61 | 6.46 | 1.145 | 2.864 | 174.17 | 64.2 |
| 6.1 | -6.48 | -6.48 | -6.79 | 6.20 | 6.20 | 6.04 | 1.100 | 2.792 | 172.59 | 63.9 |
| 6.2 | -6.19 | -6.19 | -6.38 | 5.85 | 5.85 | 5.69 | 1.066 | 2.718 | 170.80 | 63.4 |
| 6.3 | -5.91 | -5.91 | -6.00 | 5.56 | 5.56 | 5.39 | 1.039 | 2.650 | 169.19 | 62.8 |
| 6.4 | -5.67 | -5.67 | -5.65 | 5.29 | 5.29 | 5.15 | 1.013 | 2.587 | 167.80 | 62.3 |
| 6.5 | -5.41 | -5.41 | -5.33 | 4.98 | 4.98 | 4.95 | 0.986 | 2.521 | 166.11 | 61.7 |
| 6.6 | -5.09 | -5.09 | -5.01 | 4.72 | 4.72 | 4.78 | 0.967 | 2.450 | 163.90 | 60.8 |
| 6.7 | -4.76 | -4.76 | -4.74 | 4.55 | 4.55 | 4.69 | 0.964 | 2.384 | 161.86 | 59.6 |
| 6.8 | -4.47 | -4.47 | -4.56 | 4.46 | 4.46 | 4.61 | 0.967 | 2.331 | 160.68 | 58.4 |
| 6.9 | -4.25 | -4.25 | -4.45 | 4.41 | 4.41 | 4.49 | 0.967 | 2.292 | 160.27 | 57.6 |
| 7.0 | -4.10 | -4.10 | -4.32 | 4.37 | 4.37 | 4.31 | 0.963 | 2.259 | 160.26 | 57.0 |
| 7.1 | -4.03 | -4.03 | -4.18 | 4.32 | 4.32 | 4.13 | 0.952 | 2.234 | 160.74 | 56.7 |
| 7.2 | -4.03 | -4.03 | -4.06 | 4.19 | 4.19 | 3.95 | 0.928 | 2.213 | 161.52 | 56.9 |
| 7.3 | -4.01 | -4.01 | -3.92 | 3.95 | 3.95 | 3.72 | 0.887 | 2.183 | 161.55 | 57.4 |
| 7.4 | -3.91 | -3.91 | -3.73 | 3.66 | 3.66 | 3.49 | 0.843 | 2.136 | 160.18 | 57.6 |
| 7.5 | -3.73 | -3.73 | -3.50 | 3.38 | 3.38 | 3.30 | 0.807 | 2.075 | 157.70 | 57.3 |
| 7.6 | -3.48 | -3.48 | -3.28 | 3.14 | 3.14 | 3.14 | 0.782 | 2.007 | 154.57 | 56.5 |
| 7.7 | -3.22 | -3.22 | -3.05 | 2.97 | 2.97 | 3.00 | 0.770 | 1.938 | 151.24 | 55.3 |
| 7.8 | -2.98 | -2.98 | -2.82 | 2.86 | 2.86 | 2.89 | 0.766 | 1.874 | 148.15 | 53.8 |
| 7.9 | -2.77 | -2.77 | -2.61 | 2.78 | 2.78 | 2.81 | 0.767 | 1.817 | 145.52 | 52.2 |
| 8.0 | -2.60 | -2.60 | -2.41 | 2.68 | 2.68 | 2.75 | 0.765 | 1.766 | 143.23 | 50.9 |
| 8.1 | -2.41 | -2.41 | -2.25 | 2.56 | 2.56 | 2.67 | 0.757 | 1.713 | 140.62 | 49.7 |
| 8.2 | -2.19 | -2.19 | -2.09 | 2.43 | 2.43 | 2.56 | 0.751 | 1.648 | 137.01 | 48.1 |
| 8.3 | -1.93 | -1.93 | -1.87 | 2.36 | 2.36 | 2.45 | 0.758 | 1.576 | 132.58 | 45.6 |
| 8.4 | -1.68 | -1.68 | -1.62 | 2.35 | 2.35 | 2.38 | 0.783 | 1.508 | 128.40 | 42.6 |
| 8.5 | -1.49 | -1.49 | -1.37 | 2.37 | 2.37 | 2.37 | 0.816 | 1.453 | 125.21 | 39.7 |
| 8.6 | -1.33 | -1.33 | -1.13 | 2.39 | 2.39 | 2.38 | 0.848 | 1.409 | 122.80 | 37.2 |
| 8.7 | -1.19 | -1.19 | -0.92 | 2.38 | 2.38 | 2.44 | 0.879 | 1.367 | 120.53 | 34.9 |
| 8.8 | -1.02 | -1.02 | -0.73 | 2.38 | 2.38 | 2.52 | 0.914 | 1.327 | 118.32 | 32.7 |
| 8.9 | -0.85 | -0.85 | -0.57 | 2.41 | 2.41 | 2.62 | 0.958 | 1.295 | 116.79 | 30.6 |
| 9.0 | -0.72 | -0.72 | -0.46 | 2.46 | 2.46 | 2.76 | 1.001 | 1.278 | 116.57 | 29.1 |
| 9.1 | -0.61 | -0.61 | -0.41 | 2.50 | 2.50 | 2.89 | 1.035 | 1.272 | 117.28 | 28.2 |
| 9.2 | -0.50 | -0.50 | -0.42 | 2.53 | 2.53 | 2.96 | 1.059 | 1.264 | 117.82 | 27.5 |
| 9.3 | -0.39 | -0.39 | -0.41 | 2.59 | 2.59 | 2.97 | 1.084 | 1.254 | 118.24 | 26.7 |
| 9.4 | -0.33 | -0.33 | -0.37 | 2.67 | 2.67 | 2.99 | 1.108 | 1.254 | 119.45 | 26.3 |
| 9.5 | -0.31 | -0.31 | -0.35 | 2.70 | 2.70 | 3.02 | 1.119 | 1.255 | 120.80 | 26.2 |
| 9.6 | -0.26 | -0.26 | -0.34 | 2.68 | 2.68 | 3.04 | 1.125 | 1.245 | 121.14 | 25.8 |
| 9.7 | -0.16 | -0.16 | -0.36 | 2.68 | 2.68 | 3.02 | 1.136 | 1.230 | 120.97 | 25.2 |
| 9.8 | -0.07 | -0.07 | -0.34 | 2.72 | 2.72 | 2.95 | 1.150 | 1.217 | 120.92 | 24.6 |
| 9.9 | 0.00 | 0.00 | -0.26 | 2.77 | 2.77 | 2.87 | 1.165 | 1.202 | 120.65 | 24.0 |
| 10.0 | 0.06 | 0.06 | -0.12 | 2.79 | 2.79 | 2.85 | 1.186 | 1.185 | 120.09 | 23.3 |
| 10.1 | 0.16 | 0.16 | 0.01 | 2.83 | 2.83 | 2.90 | 1.218 | 1.172 | 119.97 | 22.6 |
| 10.2 | 0.25 | 0.25 | 0.09 | 2.93 | 2.93 | 3.00 | 1.256 | 1.175 | 121.46 | 22.4 |
| 10.5 | 0.16 | 0.16 | 0.02 | 3.23 | 3.23 | 3.12 | 1.286 | 1.241 | 132.04 | 24.0 |
| 11.0 | 0.18 | 0.18 | 0.43 | 3.26 | 3.26 | 3.25 | 1.329 | 1.225 | 136.55 | 23.3 |
| 11.5 | -0.31 | -0.31 | -0.14 | 3.64 | 3.64 | 3.51 | 1.295 | 1.390 | 162.02 | 28.0 |
| 12.0 | -0.59 | -0.59 | -0.50 | 2.80 | 2.80 | 3.05 | 1.092 | 1.322 | 160.85 | 28.7 |
| 12.5 | -0.13 | -0.13 | -0.02 | 2.54 | 2.54 | 2.80 | 1.126 | 1.167 | 147.91 | 23.5 |
| 13.0 | -0.08 | -0.08 | 0.05 | 2.63 | 2.63 | 2.82 | 1.152 | 1.168 | 153.89 | 23.2 |
| 13.5 | 0.01 | 0.01 | -0.04 | 2.43 | 2.43 | 2.65 | 1.116 | 1.120 | 153.29 | 22.1 |
| 14.0 | 0.03 | 0.03 | 0.07 | 2.33 | 2.33 | 2.54 | 1.105 | 1.086 | 154.15 | 21.2 |
| 14.5 | 0.26 | 0.26 | 0.34 | 2.11 | 2.11 | 2.47 | 1.126 | 0.990 | 145.53 | 18.1 |
| 15.0 | 0.48 | 0.48 | 0.34 | 2.22 | 2.22 | 2.61 | 1.188 | 0.989 | 150.34 | 17.5 |
| 15.5 | 0.43 | 0.43 | 0.45 | 2.06 | 2.06 | 2.43 | 1.153 | 0.946 | 148.66 | 16.6 |
| 16.0 | 0.82 | 0.82 | 0.74 | 1.91 | 1.91 | 2.44 | 1.231 | 0.849 | 137.68 | 13.5 |
| 16.5 | 1.33 | 1.33 | 1.02 | 2.15 | 2.15 | 2.99 | 1.404 | 0.865 | 144.60 | 13.9 |
| 17.0 | 1.62 | 1.62 | 0.68 | 2.61 | 2.61 | 3.15 | 1.480 | 0.942 | 162.37 | 16.2 |
| 17.5 | 1.38 | 1.38 | 0.39 | 3.63 | 3.63 | 3.40 | 1.543 | 1.151 | 204.19 | 21.1 |
| 18.0 | 0.86 | 0.86 | -0.18 | 3.91 | 3.91 | 3.39 | 1.463 | 1.276 | 232.84 | 24.4 |
| 18.5 | 0.14 | 0.14 | -0.06 | 4.14 | 4.14 | 3.04 | 1.387 | 1.360 | 254.92 | 26.5 |
| 19.0 | -0.29 | -0.29 | -0.11 | 3.75 | 3.75 | 3.32 | 1.301 | 1.386 | 266.84 | 27.8 |
| 19.5 | -0.58 | -0.58 | -0.51 | 3.81 | 3.81 | 3.49 | 1.263 | 1.466 | 289.82 | 30.5 |
| 20.0 | -1.28 | -1.28 | -0.99 | 3.43 | 3.43 | 3.28 | 1.095 | 1.544 | 312.96 | 35.3 |
| 20.5 | -1.42 | -1.42 | -1.30 | 2.91 | 2.91 | 2.91 | 0.959 | 1.518 | 315.43 | 37.5 |
| 21.0 | -1.53 | -1.53 | -1.26 | 2.66 | 2.66 | 2.52 | 0.879 | 1.487 | 316.55 | 38.7 |
| 21.5 | -1.47 | -1.47 | -1.34 | 2.18 | 2.18 | 2.46 | 0.793 | 1.434 | 312.56 | 39.9 |

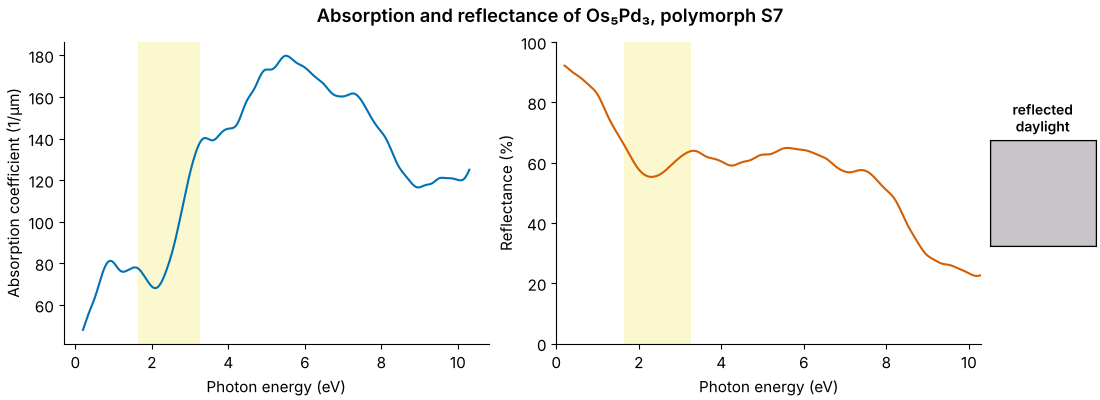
The absorption coefficient of the mean permittivity (left), and the reflectance face on as a mean over polarisations, smoothed by 0.05 eV (middle). Yellow marks the visible range. The square is the colour of reflected daylight.

Reflected daylight has the CIELAB coordinates L* 80, a* 3, b* -2, which is light grey.

These are the most prominent peaks of the mean ε₂ between bands below 10 eV, after smoothing by 0.1 eV.

| Energy (eV) | ε₂ |
| --- | --- |
| 2.90 | 30.15 |

#### Energy loss and films

A fast electron loses energy in proportion to −Im(1/ε), which peaks at a plasmon, where ε₁ passes through zero. A peak at which ε₁ stays far from zero comes from transitions between bands, and the main plasmon can lie above the range shown. Local fields, which are left out, move such peaks.

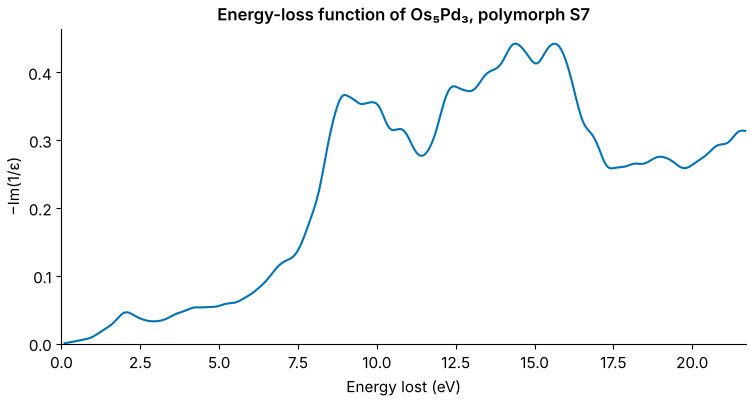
The loss function of the mean permittivity, as fast electrons would see it at small angles, smoothed by 0.1 eV.

| Peak (eV) | −Im(1/ε) | ε₁ there | ε₂ there |
| --- | --- | --- | --- |
| 8.98 | 0.37 | -0.65 | 2.54 |
| 14.40 | 0.44 | 0.23 | 2.23 |

A free-standing film of thickness d passes the share |(1 − r²) e^(iδ) / (1 − r² e^(2iδ))|² of the light, with r = (√ε − 1)/(√ε + 1) and δ = 2π √ε d/λ. The table gives it in %, for the mean permittivity.

| Wavelength (nm) | 5 nm | 20 nm | 50 nm |
| --- | --- | --- | --- |
| 193 | 41.9 | 3.6 | 0.0 |
| 248 | 27.1 | 1.9 | 0.0 |
| 355 | 24.7 | 2.4 | 0.0 |
| 405 | 21.2 | 2.3 | 0.1 |
| 486 | 28.5 | 4.9 | 0.4 |
| 589 | 40.8 | 9.1 | 1.3 |
| 656 | 42.7 | 9.3 | 1.1 |
| 1064 | 35.3 | 5.6 | 0.5 |
| 1550 | 22.6 | 2.6 | 0.2 |
| 2500 | 19.7 | 2.4 | 0.3 |

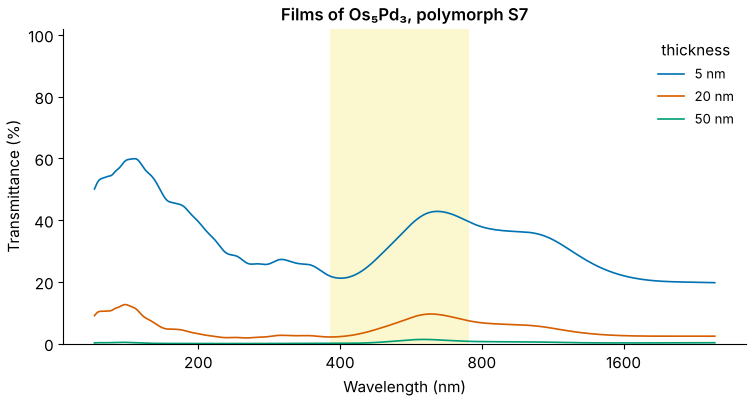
The transmittance of free-standing films of fine grains. Yellow marks the visible range.

#### Error bars

Each value was found again on each mesh alone. Its error bar is their standard deviation. The meshes are close to each other, and all have the same count along a₃, so that covers only part of the sampling's error, and not the smearing, the functional or the assumed damping.

|  | Value | 8×8×2 | 9×9×2 | 10×10×2 | ± |
| --- | --- | --- | --- | --- | --- |
| Plasma edge along x, where ε₁ first rises through zero (eV) | 1.82 | 1.68 | 1.69 | 2.04 | 0.21 |
| Plasma edge along y, where ε₁ first rises through zero (eV) | 1.82 | 1.68 | 1.69 | 2.04 | 0.21 |
| Plasma energy of the free electrons, as a root mean square (eV) | 5.56 | 4.91 | 5.15 | 6.49 | 0.85 |
| Least principal plasma energy (eV) | 3.23 | 3.45 | 3.09 | 3.15 | 0.19 |
| Greatest principal plasma energy (eV) | 6.42 | 5.50 | 5.92 | 7.63 | 1.13 |
| Reflectance at 193 nm (%) | 62.2 | 63.4 | 59.5 | 63.5 | 2.3 |
| Reflectance at 450 nm (%) | 58.8 | 57.2 | 58.8 | 60.7 | 1.8 |
| Reflectance at 589 nm (%) | 56.3 | 56.5 | 55.8 | 57.4 | 0.8 |
| Reflectance at 1550 nm (%) | 85.6 | 83.6 | 82.8 | 88.7 | 3.2 |

#### Limits

The filling is smeared by 0.2 eV, which lowers the plasma energy of a band not much wider than that. The error bars don't cover it.

Along an axis with only two k-points symmetry can cancel the velocity, so VASP's plasma energy along it is probably too low, and a value near zero isn't a result.

The plasma energy isn't converged with the k-mesh, and so neither is the infrared.

n, k, α, the loss function and the films use the plain mean of ε, which is rough wherever ε₁ has unlike signs along the axes.



## Molecular dynamics of Os5Pd3, polymorph S7

Classical molecular dynamics in a learned interatomic potential, by velocity Verlet with stochastic rescaling of the velocities and of the cell, which sample the constant-temperature, constant-pressure ensemble. It asks whether the structure survives heat, where it melts, and how its atoms move. The nuclei are classical, which overstates the heat capacity and the expansion of light or stiffly bound atoms near room temperature, and understates their motion. The potential has no explicit electrons. The runs last tens of picoseconds in small boxes, so surviving them shows that nothing happens quickly, and says nothing of slow decomposition.

### The box

Relaxed again in the learned potential, the cell has 16 atoms, with a = 2.732, b = 2.732 and c = 35.302 Å, α = 92.2°, β = 90.0° and γ = 60.0°. Its volume is 14.246 Å³ per atom, 0.1% less than in r²SCAN+rVV10. This is the smallest cell with its shortest edges, and all directions below refer to it.

| Atom | Element | x | y | z |
| --- | --- | --- | --- | --- |
| 1 | Pd | 0.1560 | 0.6880 | 0.5320 |
| 2 | Pd | 0.1129 | 0.7743 | 0.6614 |
| 3 | Pd | 0.4679 | 0.0642 | 0.5963 |
| 4 | Pd | 0.8440 | 0.3120 | 0.4680 |
| 5 | Pd | 0.5321 | 0.9358 | 0.4037 |
| 6 | Pd | 0.8871 | 0.2257 | 0.3386 |
| 7 | Os | 0.6565 | 0.6870 | 0.0306 |
| 8 | Os | 0.2618 | 0.4764 | 0.2146 |
| 9 | Os | 0.6155 | 0.7689 | 0.1534 |
| 10 | Os | 0.3028 | 0.3945 | 0.0917 |
| 11 | Os | 0.7382 | 0.5236 | 0.7854 |
| 12 | Os | 0.3435 | 0.3130 | 0.9694 |
| 13 | Os | 0.6972 | 0.6055 | 0.9083 |
| 14 | Os | 0.3845 | 0.2311 | 0.8466 |
| 15 | Os | 0.4249 | 0.1503 | 0.7254 |
| 16 | Os | 0.5751 | 0.8497 | 0.2746 |

It was repeated 5×6×1 times, which gives 480 atoms and a box 11.8 Å wide at its narrowest. The time step was 3 fs, set by the lightest atom.

### Heating until it flows

Three independent runs began at 100 K and were heated at 20 K/ps at zero pressure, with the cell free to change size and shape. The first run's table has every element. Each row is a mean over 2 ps. An element's order is the projection of its 20 strongest Bragg amplitudes on those of the crystal at rest, Re Σ F(hkl) F₀(hkl)* / Σ |F₀(hkl)|². Vibration lowers it gently, and melting takes it to 0. Its move is the mean squared shift, in Å², of its atoms' mean positions since two rows before. The order counts as lost from where its mean over the atoms stays under 0.25, which sliding layers or turning groups can bring about too. The box flows from where every element's move stays over 1.5 Å².

| T (K) | Enthalpy (meV/atom) | V (Å³/atom) | Pd order | Os order | Mean order | Pd move | Os move |
| --- | --- | --- | --- | --- | --- | --- | --- |
| 120 | 0.0 | 14.284 | 0.99 | 1.00 | 0.99 | 0.00 | 0.00 |
| 160 | 10.1 | 14.297 | 0.99 | 0.99 | 0.99 | 0.00 | 0.00 |
| 199 | 20.2 | 14.294 | 0.99 | 0.99 | 0.99 | 0.00 | 0.00 |
| 239 | 29.8 | 14.316 | 0.99 | 0.99 | 0.99 | 0.00 | 0.00 |
| 279 | 42.2 | 14.319 | 0.98 | 0.99 | 0.99 | 0.00 | 0.00 |
| 319 | 53.1 | 14.346 | 0.98 | 0.99 | 0.99 | 0.00 | 0.00 |
| 358 | 61.3 | 14.357 | 0.98 | 0.99 | 0.98 | 0.00 | 0.00 |
| 398 | 71.6 | 14.362 | 0.97 | 0.98 | 0.98 | 0.00 | 0.00 |
| 438 | 82.2 | 14.370 | 0.97 | 0.98 | 0.98 | 0.00 | 0.00 |
| 478 | 92.6 | 14.389 | 0.97 | 0.98 | 0.98 | 0.00 | 0.00 |
| 518 | 104.9 | 14.397 | 0.97 | 0.98 | 0.98 | 0.00 | 0.00 |
| 557 | 114.3 | 14.421 | 0.97 | 0.98 | 0.98 | 0.00 | 0.00 |
| 597 | 128.5 | 14.429 | 0.96 | 0.98 | 0.97 | 0.00 | 0.00 |
| 637 | 136.6 | 14.447 | 0.96 | 0.97 | 0.97 | 0.00 | 0.00 |
| 677 | 146.4 | 14.462 | 0.96 | 0.98 | 0.97 | 0.00 | 0.00 |
| 716 | 155.2 | 14.463 | 0.95 | 0.97 | 0.97 | 0.00 | 0.00 |
| 756 | 168.1 | 14.498 | 0.94 | 0.97 | 0.96 | 0.00 | 0.00 |
| 796 | 178.6 | 14.512 | 0.94 | 0.97 | 0.96 | 0.00 | 0.00 |
| 836 | 189.8 | 14.507 | 0.94 | 0.97 | 0.96 | 0.00 | 0.00 |
| 876 | 201.3 | 14.525 | 0.94 | 0.97 | 0.96 | 0.00 | 0.00 |
| 915 | 215.2 | 14.549 | 0.94 | 0.97 | 0.95 | 0.00 | 0.00 |
| 955 | 222.2 | 14.552 | 0.93 | 0.96 | 0.95 | 0.00 | 0.00 |
| 995 | 227.1 | 14.560 | 0.94 | 0.96 | 0.95 | 0.00 | 0.00 |
| 1035 | 245.1 | 14.568 | 0.93 | 0.96 | 0.95 | 0.00 | 0.00 |
| 1074 | 252.9 | 14.595 | 0.92 | 0.96 | 0.95 | 0.00 | 0.00 |
| 1114 | 278.4 | 14.617 | 0.92 | 0.95 | 0.94 | 0.00 | 0.00 |
| 1154 | 282.8 | 14.625 | 0.91 | 0.96 | 0.94 | 0.00 | 0.00 |
| 1194 | 292.8 | 14.639 | 0.91 | 0.96 | 0.94 | 0.00 | 0.00 |
| 1234 | 301.6 | 14.651 | 0.90 | 0.95 | 0.93 | 0.00 | 0.00 |
| 1273 | 307.8 | 14.658 | 0.91 | 0.95 | 0.93 | 0.00 | 0.00 |
| 1313 | 316.4 | 14.665 | 0.90 | 0.95 | 0.93 | 0.00 | 0.00 |
| 1353 | 332.1 | 14.674 | 0.90 | 0.95 | 0.93 | 0.00 | 0.00 |
| 1393 | 353.0 | 14.738 | 0.87 | 0.94 | 0.91 | 0.00 | 0.00 |
| 1433 | 356.3 | 14.727 | 0.89 | 0.95 | 0.93 | 0.00 | 0.00 |
| 1472 | 369.0 | 14.746 | 0.89 | 0.94 | 0.92 | 0.00 | 0.00 |
| 1512 | 369.2 | 14.753 | 0.88 | 0.95 | 0.92 | 0.00 | 0.00 |
| 1552 | 379.5 | 14.749 | 0.88 | 0.95 | 0.92 | 0.01 | 0.00 |
| 1592 | 391.8 | 14.777 | 0.86 | 0.94 | 0.91 | 0.00 | 0.00 |
| 1631 | 408.5 | 14.805 | 0.86 | 0.94 | 0.91 | 0.01 | 0.00 |
| 1671 | 419.1 | 14.787 | 0.87 | 0.93 | 0.91 | 0.01 | 0.00 |
| 1711 | 429.4 | 14.848 | 0.86 | 0.93 | 0.90 | 0.00 | 0.00 |
| 1751 | 442.4 | 14.846 | 0.84 | 0.92 | 0.89 | 0.01 | 0.00 |
| 1791 | 449.5 | 14.879 | 0.83 | 0.92 | 0.89 | 0.01 | 0.00 |
| 1830 | 469.5 | 14.902 | 0.82 | 0.92 | 0.88 | 0.01 | 0.01 |
| 1870 | 484.1 | 14.913 | 0.82 | 0.92 | 0.88 | 0.01 | 0.00 |
| 1910 | 505.5 | 14.922 | 0.82 | 0.92 | 0.88 | 0.01 | 0.00 |
| 1950 | 499.4 | 14.976 | 0.82 | 0.92 | 0.88 | 0.01 | 0.00 |
| 1989 | 519.0 | 14.983 | 0.78 | 0.91 | 0.86 | 0.02 | 0.01 |
| 2029 | 530.2 | 14.966 | 0.83 | 0.91 | 0.88 | 0.01 | 0.01 |
| 2069 | 547.0 | 14.992 | 0.82 | 0.91 | 0.88 | 0.03 | 0.01 |
| 2109 | 551.4 | 15.016 | 0.81 | 0.91 | 0.87 | 0.01 | 0.00 |
| 2149 | 564.4 | 15.043 | 0.78 | 0.90 | 0.85 | 0.02 | 0.01 |
| 2188 | 579.0 | 15.045 | 0.64 | 0.84 | 0.77 | 0.17 | 0.04 |
| 2228 | 589.9 | 15.070 | 0.52 | 0.85 | 0.73 | 0.39 | 0.05 |
| 2268 | 602.7 | 15.058 | 0.45 | 0.78 | 0.66 | 0.09 | 0.01 |
| 2308 | 602.6 | 15.129 | 0.43 | 0.80 | 0.66 | 0.02 | 0.01 |
| 2347 | 616.1 | 15.112 | 0.46 | 0.81 | 0.68 | 0.02 | 0.00 |
| 2387 | 643.8 | 15.187 | 0.27 | 0.65 | 0.51 | 0.76 | 0.04 |
| 2427 | 647.9 | 15.162 | 0.23 | 0.62 | 0.47 | 0.95 | 0.06 |
| 2467 | 650.6 | 15.158 | 0.31 | 0.81 | 0.62 | 0.16 | 0.07 |
| 2507 | 666.5 | 15.198 | 0.36 | 0.83 | 0.65 | 0.43 | 0.09 |
| 2546 | 684.0 | 15.231 | 0.33 | 0.83 | 0.64 | 0.05 | 0.02 |
| 2586 | 698.4 | 15.249 | 0.28 | 0.74 | 0.56 | 0.06 | 0.02 |
| 2626 | 710.1 | 15.298 | 0.26 | 0.75 | 0.56 | 0.20 | 0.01 |
| 2666 | 764.4 | 15.492 | 0.25 | 0.77 | 0.57 | 1.09 | 0.03 |
| 2705 | 782.0 | 15.643 | 0.16 | 0.69 | 0.49 | 5.89 | 0.10 |
| 2745 | 820.5 | 15.822 | 0.06 | 0.66 | 0.43 | 9.03 | 0.12 |
| 2785 | 873.8 | 15.854 | 0.06 | 0.66 | 0.43 | 11.81 | 0.05 |
| 2825 | 858.0 | 15.908 | 0.00 | 0.45 | 0.28 | 12.13 | 0.08 |
| 2865 | 869.2 | 15.838 | 0.01 | 0.42 | 0.26 | 11.25 | 0.16 |
| 2904 | 890.3 | 15.939 | 0.01 | 0.41 | 0.26 | 14.59 | 0.01 |
| 2944 | 916.8 | 16.095 | -0.02 | 0.38 | 0.23 | 16.84 | 0.14 |
| 2984 | 949.7 | 16.169 | -0.01 | 0.41 | 0.25 | 16.86 | 0.09 |
| 3024 | 911.9 | 16.048 | 0.00 | 0.45 | 0.28 | 16.54 | 0.09 |
| 3064 | 950.8 | 16.080 | 0.01 | 0.28 | 0.18 | 15.62 | 0.52 |
| 3103 | 969.6 | 16.101 | 0.02 | 0.29 | 0.19 | 16.21 | 0.29 |
| 3143 | 1013.2 | 16.244 | 0.02 | 0.31 | 0.20 | 17.32 | 0.05 |
| 3183 | 1018.2 | 16.242 | 0.03 | 0.29 | 0.19 | 19.48 | 0.10 |
| 3223 | 1009.8 | 16.160 | 0.03 | 0.27 | 0.18 | 17.99 | 0.23 |
| 3262 | 1042.6 | 16.284 | -0.01 | 0.23 | 0.14 | 20.47 | 0.31 |
| 3302 | 1025.4 | 16.201 | 0.01 | 0.20 | 0.13 | 18.68 | 0.27 |
| 3342 | 1091.8 | 16.342 | 0.02 | 0.17 | 0.11 | 19.65 | 0.31 |
| 3382 | 1070.0 | 16.289 | 0.03 | 0.18 | 0.12 | 21.03 | 0.16 |
| 3422 | 1058.0 | 16.221 | 0.00 | 0.21 | 0.13 | 21.99 | 0.25 |
| 3461 | 1061.3 | 16.224 | 0.01 | 0.22 | 0.14 | 24.05 | 0.22 |
| 3501 | 1122.9 | 16.411 | 0.04 | 0.23 | 0.16 | 21.27 | 0.37 |
| 3541 | 1145.5 | 16.468 | 0.06 | 0.22 | 0.16 | 19.06 | 0.62 |
| 3581 | 1214.4 | 16.683 | 0.04 | 0.17 | 0.12 | 18.32 | 0.86 |
| 3620 | 1232.0 | 16.790 | 0.04 | 0.16 | 0.12 | 22.45 | 1.96 |
| 3660 | 1262.6 | 16.812 | 0.06 | 0.18 | 0.13 | 25.33 | 2.49 |
| 3700 | 1245.2 | 16.628 | 0.05 | 0.18 | 0.13 | 24.47 | 2.83 |
| 3740 | 1315.8 | 16.892 | 0.05 | 0.14 | 0.10 | 25.92 | 3.14 |
| 3780 | 1320.0 | 16.839 | 0.04 | 0.16 | 0.11 | 27.63 | 3.75 |

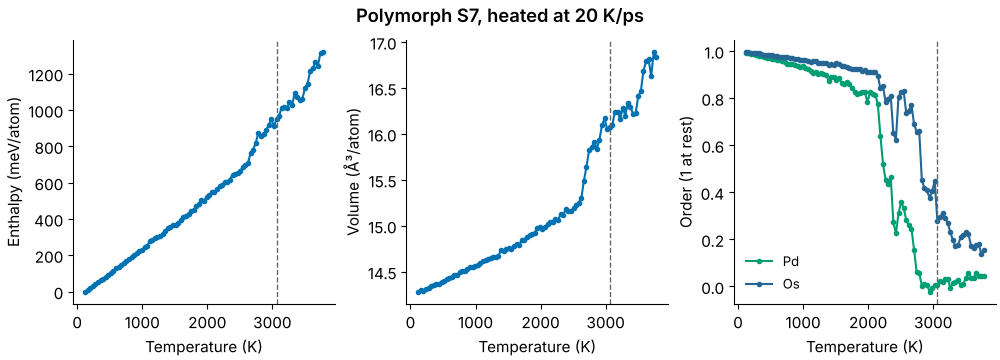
The enthalpy (from the first point), volume and each element's order as polymorph S7 is heated at 20 K/ps in the learned potential. The dashed line, at 3064 K, is where the order's mean over the atoms falls under 0.25 for good.

Heated at 20 K/ps, the crystal lost its order at about 3064 K, and all its atoms flowed from about 3620 K.

Another run, with the order's mean over the atoms, and the least move among the elements:

| T (K) | Enthalpy (meV/atom) | V (Å³/atom) | Mean order | Move |
| --- | --- | --- | --- | --- |
| 120 | 0.0 | 14.284 | 0.99 | 0.00 |
| 160 | 9.5 | 14.300 | 0.99 | 0.00 |
| 199 | 19.4 | 14.300 | 0.99 | 0.00 |
| 239 | 31.1 | 14.324 | 0.99 | 0.00 |
| 279 | 41.9 | 14.333 | 0.99 | 0.00 |
| 319 | 51.3 | 14.335 | 0.98 | 0.00 |
| 358 | 61.2 | 14.344 | 0.98 | 0.00 |
| 398 | 73.7 | 14.371 | 0.98 | 0.00 |
| 438 | 81.8 | 14.379 | 0.98 | 0.00 |
| 478 | 95.5 | 14.394 | 0.98 | 0.00 |
| 518 | 107.6 | 14.402 | 0.97 | 0.00 |
| 557 | 114.6 | 14.412 | 0.97 | 0.00 |
| 597 | 126.8 | 14.423 | 0.97 | 0.00 |
| 637 | 137.2 | 14.448 | 0.97 | 0.00 |
| 677 | 145.3 | 14.466 | 0.97 | 0.00 |
| 716 | 161.8 | 14.479 | 0.96 | 0.00 |
| 756 | 169.8 | 14.494 | 0.96 | 0.00 |
| 796 | 180.1 | 14.493 | 0.96 | 0.00 |
| 836 | 193.3 | 14.522 | 0.96 | 0.00 |
| 876 | 197.8 | 14.519 | 0.95 | 0.00 |
| 915 | 207.1 | 14.538 | 0.95 | 0.00 |
| 955 | 214.5 | 14.542 | 0.95 | 0.00 |
| 995 | 232.6 | 14.566 | 0.95 | 0.00 |
| 1035 | 243.2 | 14.582 | 0.95 | 0.00 |
| 1074 | 254.0 | 14.616 | 0.94 | 0.00 |
| 1114 | 264.6 | 14.601 | 0.94 | 0.00 |
| 1154 | 275.2 | 14.615 | 0.93 | 0.00 |
| 1194 | 292.3 | 14.634 | 0.94 | 0.00 |
| 1234 | 299.7 | 14.663 | 0.94 | 0.00 |
| 1273 | 314.0 | 14.680 | 0.93 | 0.00 |
| 1313 | 325.8 | 14.687 | 0.93 | 0.00 |
| 1353 | 332.0 | 14.682 | 0.93 | 0.00 |
| 1393 | 343.0 | 14.719 | 0.92 | 0.00 |
| 1433 | 367.0 | 14.745 | 0.91 | 0.00 |
| 1472 | 368.1 | 14.750 | 0.92 | 0.00 |
| 1512 | 384.8 | 14.771 | 0.93 | 0.00 |
| 1552 | 395.0 | 14.773 | 0.92 | 0.00 |
| 1592 | 399.3 | 14.799 | 0.92 | 0.00 |
| 1631 | 405.1 | 14.786 | 0.90 | 0.00 |
| 1671 | 431.2 | 14.845 | 0.90 | 0.00 |
| 1711 | 437.4 | 14.866 | 0.86 | 0.01 |
| 1751 | 449.1 | 14.850 | 0.67 | 0.15 |
| 1791 | 459.8 | 14.881 | 0.64 | 0.12 |
| 1830 | 485.0 | 14.895 | 0.70 | 0.01 |
| 1870 | 472.3 | 14.912 | 0.68 | 0.00 |
| 1910 | 480.1 | 14.898 | 0.67 | 0.01 |
| 1950 | 498.2 | 14.914 | 0.67 | 0.00 |
| 1989 | 517.6 | 14.948 | 0.72 | 0.01 |
| 2029 | 529.1 | 14.979 | 0.69 | 0.01 |
| 2069 | 532.7 | 14.948 | 0.63 | 0.01 |
| 2109 | 564.1 | 15.031 | 0.67 | 0.02 |
| 2149 | 573.6 | 15.039 | 0.65 | 0.00 |
| 2188 | 589.9 | 15.068 | 0.69 | 0.01 |
| 2228 | 584.8 | 15.049 | 0.61 | 0.01 |
| 2268 | 614.9 | 15.139 | 0.60 | 0.01 |
| 2308 | 606.4 | 15.089 | 0.69 | 0.02 |
| 2347 | 606.6 | 15.127 | 0.65 | 0.01 |
| 2387 | 643.7 | 15.200 | 0.58 | 0.04 |
| 2427 | 663.6 | 15.193 | 0.48 | 0.09 |
| 2467 | 660.3 | 15.238 | 0.34 | 0.24 |
| 2507 | 681.3 | 15.199 | 0.36 | 0.06 |
| 2546 | 671.1 | 15.194 | 0.38 | 0.01 |
| 2586 | 695.8 | 15.272 | 0.37 | 0.01 |
| 2626 | 722.5 | 15.307 | 0.35 | 0.01 |
| 2666 | 719.1 | 15.308 | 0.34 | 0.00 |
| 2705 | 731.9 | 15.314 | 0.39 | 0.02 |
| 2745 | 751.9 | 15.336 | 0.34 | 0.00 |
| 2785 | 780.2 | 15.394 | 0.31 | 0.02 |
| 2825 | 824.2 | 15.640 | 0.23 | 0.16 |
| 2865 | 870.2 | 15.834 | 0.19 | 0.33 |
| 2904 | 895.5 | 15.869 | 0.15 | 0.36 |
| 2944 | 922.1 | 16.041 | 0.14 | 0.12 |
| 2984 | 953.5 | 16.117 | 0.17 | 0.26 |
| 3024 | 964.0 | 16.216 | 0.16 | 0.11 |
| 3064 | 977.8 | 16.166 | 0.15 | 0.06 |
| 3103 | 963.1 | 16.130 | 0.16 | 0.09 |
| 3143 | 979.2 | 16.189 | 0.17 | 0.12 |
| 3183 | 969.4 | 16.181 | 0.12 | 0.31 |
| 3223 | 1025.6 | 16.317 | 0.09 | 0.78 |
| 3262 | 1023.2 | 16.329 | 0.08 | 0.53 |
| 3302 | 1013.0 | 16.243 | 0.07 | 0.13 |
| 3342 | 1049.9 | 16.368 | 0.07 | 0.25 |
| 3382 | 1083.2 | 16.401 | 0.08 | 0.33 |
| 3422 | 1095.8 | 16.378 | 0.10 | 0.44 |
| 3461 | 1105.1 | 16.516 | 0.12 | 0.24 |
| 3501 | 1122.3 | 16.527 | 0.13 | 0.23 |
| 3541 | 1133.3 | 16.597 | 0.16 | 0.34 |
| 3581 | 1162.7 | 16.621 | 0.14 | 0.51 |
| 3620 | 1209.0 | 16.660 | 0.13 | 0.57 |
| 3660 | 1250.0 | 16.774 | 0.15 | 1.06 |
| 3700 | 1262.4 | 16.729 | 0.13 | 2.20 |
| 3740 | 1288.8 | 16.796 | 0.13 | 4.53 |
| 3780 | 1342.2 | 16.886 | 0.12 | 4.38 |
| 3819 | 1370.4 | 16.988 | 0.12 | 5.38 |

Another run, with the order's mean over the atoms, and the least move among the elements:

| T (K) | Enthalpy (meV/atom) | V (Å³/atom) | Mean order | Move |
| --- | --- | --- | --- | --- |
| 120 | 0.0 | 14.283 | 1.00 | 0.00 |
| 160 | 11.1 | 14.295 | 0.99 | 0.00 |
| 199 | 22.2 | 14.311 | 0.99 | 0.00 |
| 239 | 32.7 | 14.317 | 0.99 | 0.00 |
| 279 | 42.8 | 14.332 | 0.99 | 0.00 |
| 319 | 51.1 | 14.331 | 0.99 | 0.00 |
| 358 | 61.6 | 14.356 | 0.98 | 0.00 |
| 398 | 73.8 | 14.367 | 0.98 | 0.00 |
| 438 | 81.8 | 14.370 | 0.98 | 0.00 |
| 478 | 94.2 | 14.383 | 0.98 | 0.00 |
| 518 | 106.1 | 14.409 | 0.98 | 0.00 |
| 557 | 114.0 | 14.412 | 0.97 | 0.00 |
| 597 | 125.2 | 14.425 | 0.97 | 0.00 |
| 637 | 142.2 | 14.459 | 0.97 | 0.00 |
| 677 | 145.4 | 14.459 | 0.97 | 0.00 |
| 716 | 159.3 | 14.484 | 0.97 | 0.00 |
| 756 | 168.8 | 14.478 | 0.97 | 0.00 |
| 796 | 180.6 | 14.493 | 0.96 | 0.00 |
| 836 | 188.5 | 14.507 | 0.96 | 0.00 |
| 876 | 196.1 | 14.517 | 0.96 | 0.00 |
| 915 | 210.8 | 14.549 | 0.96 | 0.00 |
| 955 | 221.6 | 14.556 | 0.95 | 0.00 |
| 995 | 233.6 | 14.577 | 0.94 | 0.01 |
| 1035 | 241.1 | 14.570 | 0.94 | 0.00 |
| 1074 | 249.7 | 14.593 | 0.95 | 0.01 |
| 1114 | 264.0 | 14.603 | 0.94 | 0.00 |
| 1154 | 269.6 | 14.618 | 0.94 | 0.00 |
| 1194 | 281.1 | 14.611 | 0.94 | 0.00 |
| 1234 | 293.8 | 14.633 | 0.94 | 0.00 |
| 1273 | 310.8 | 14.684 | 0.94 | 0.00 |
| 1313 | 325.2 | 14.688 | 0.93 | 0.00 |
| 1353 | 339.6 | 14.710 | 0.93 | 0.00 |
| 1393 | 338.3 | 14.714 | 0.92 | 0.00 |
| 1433 | 348.4 | 14.714 | 0.92 | 0.00 |
| 1472 | 358.0 | 14.720 | 0.92 | 0.00 |
| 1512 | 369.4 | 14.720 | 0.92 | 0.00 |
| 1552 | 388.0 | 14.792 | 0.92 | 0.00 |
| 1592 | 404.6 | 14.795 | 0.91 | 0.00 |
| 1631 | 412.4 | 14.802 | 0.90 | 0.00 |
| 1671 | 424.2 | 14.833 | 0.90 | 0.00 |
| 1711 | 423.1 | 14.811 | 0.90 | 0.00 |
| 1751 | 445.6 | 14.844 | 0.89 | 0.01 |
| 1791 | 461.0 | 14.866 | 0.90 | 0.00 |
| 1830 | 459.3 | 14.864 | 0.90 | 0.00 |
| 1870 | 481.4 | 14.907 | 0.89 | 0.00 |
| 1910 | 504.2 | 14.934 | 0.88 | 0.00 |
| 1950 | 520.9 | 14.962 | 0.88 | 0.01 |
| 1989 | 521.5 | 14.945 | 0.88 | 0.00 |
| 2029 | 528.7 | 14.994 | 0.86 | 0.00 |
| 2069 | 542.9 | 15.001 | 0.87 | 0.00 |
| 2109 | 545.4 | 14.973 | 0.87 | 0.01 |
| 2149 | 552.8 | 15.004 | 0.87 | 0.00 |
| 2188 | 585.4 | 15.068 | 0.86 | 0.01 |
| 2228 | 583.2 | 15.038 | 0.86 | 0.00 |
| 2268 | 587.1 | 15.123 | 0.85 | 0.00 |
| 2308 | 643.9 | 15.155 | 0.83 | 0.00 |
| 2347 | 618.2 | 15.145 | 0.84 | 0.01 |
| 2387 | 644.8 | 15.149 | 0.85 | 0.01 |
| 2427 | 648.5 | 15.165 | 0.84 | 0.02 |
| 2467 | 670.2 | 15.199 | 0.83 | 0.00 |
| 2507 | 677.1 | 15.223 | 0.82 | 0.02 |
| 2546 | 663.1 | 15.218 | 0.83 | 0.00 |
| 2586 | 711.5 | 15.309 | 0.64 | 0.04 |
| 2626 | 743.3 | 15.379 | 0.49 | 0.13 |
| 2666 | 710.3 | 15.235 | 0.52 | 0.02 |
| 2705 | 719.0 | 15.249 | 0.52 | 0.00 |
| 2745 | 760.6 | 15.364 | 0.60 | 0.02 |
| 2785 | 792.8 | 15.455 | 0.57 | 0.05 |
| 2825 | 767.8 | 15.376 | 0.51 | 0.01 |
| 2865 | 793.9 | 15.487 | 0.46 | 0.06 |
| 2904 | 853.7 | 15.739 | 0.45 | 0.03 |
| 2944 | 898.1 | 15.997 | 0.30 | 0.08 |
| 2984 | 913.9 | 16.031 | 0.28 | 0.13 |
| 3024 | 943.6 | 16.088 | 0.31 | 0.05 |
| 3064 | 956.8 | 16.138 | 0.32 | 0.21 |
| 3103 | 954.6 | 16.138 | 0.28 | 0.53 |
| 3143 | 962.3 | 16.147 | 0.28 | 0.27 |
| 3183 | 1017.8 | 16.141 | 0.29 | 0.19 |
| 3223 | 999.5 | 16.134 | 0.30 | 0.02 |
| 3262 | 1013.0 | 16.185 | 0.27 | 0.08 |
| 3302 | 1037.0 | 16.322 | 0.27 | 0.04 |
| 3342 | 1083.0 | 16.374 | 0.30 | 0.10 |
| 3382 | 1094.4 | 16.420 | 0.36 | 0.48 |
| 3422 | 1099.6 | 16.435 | 0.41 | 0.57 |
| 3461 | 1147.7 | 16.583 | 0.31 | 0.59 |
| 3501 | 1156.3 | 16.664 | 0.27 | 0.96 |
| 3541 | 1175.9 | 16.626 | 0.33 | 1.08 |
| 3581 | 1191.1 | 16.623 | 0.31 | 1.71 |
| 3620 | 1201.4 | 16.641 | 0.25 | 1.51 |
| 3660 | 1190.3 | 16.573 | 0.28 | 1.28 |
| 3700 | 1214.7 | 16.603 | 0.29 | 1.04 |
| 3740 | 1294.6 | 16.951 | 0.23 | 1.24 |
| 3780 | 1326.8 | 16.949 | 0.27 | 2.68 |
| 3819 | 1410.0 | 17.174 | 0.20 | 4.79 |

Read in the same way, the runs give:

| Run | Order lost (K) | Flows (K) |
| --- | --- | --- |
| 1 | 3064 | 3620 |
| 2 | 2825 | 3700 |
| 3 | 3819 | 3780 |

Over 3 independent heating runs the order was lost at 3236 ± 300 K. That error is the runs' scatter, and leaves out the potential's own. It is the standard error of the mean, or half the step between rows if that is larger.

### The crystal beside its own melt

A second copy of the box was melted, and cooled to 2270 K. That melt and the crystal were each followed there for 8 ps at zero pressure. The enthalpy is from the crystal at rest. Errors are from five blocks, and are doubled, since blocks so short are correlated.

|  | Enthalpy (meV/atom) | V (Å³/atom) |
| --- | --- | --- |
| Crystal | 634.1 ± 12.9 | 15.090 ± 0.036 |
| Melt | 1030.9 ± 11.3 | 16.076 ± 0.039 |

So the heat of melting at that temperature is 1030.9 − 634.1 = 397 ± 17 meV per atom, and the volume changes by 16.076/15.090 − 1 = 7%. A melt that is thick at that temperature may not have had time to settle, which those errors leave out.

A surface takes away the barrier to melting, so such a melt was stacked on a slab of the crystal 72.2 Å thick, cut across the c axis where that leaves the least dipole. That gave 1440 atoms, 112.5 Å long, with two interfaces of 200 Å². Copies settled for 4 ps at each temperature and then ran for 40 ps at zero pressure. Melting takes up heat and freezing gives it out, so the enthalpy shows which side grows. The table has it in meV per atom, from the mean of each run's first three values.

| Time (ps) | 1830 K | 2060 K | 2280 K | 2510 K | 2740 K | 2970 K |
| --- | --- | --- | --- | --- | --- | --- |
| 1 | 7.5 | 0.8 | 1.5 | 0.3 | 3.2 | 1.8 |
| 3 | -0.7 | -0.6 | -3.6 | 4.3 | -3.9 | -4.9 |
| 5 | -6.7 | -0.3 | 2.2 | -4.5 | 0.7 | 3.1 |
| 7 | -11.3 | -8.1 | 1.7 | 2.6 | 17.2 | 5.9 |
| 9 | -11.2 | -14.1 | -8.1 | -5.5 | 13.3 | 19.8 |
| 11 | -19.9 | -23.1 | -8.1 | 6.5 | 2.1 | 9.2 |
| 13 | -30.1 | -26.5 | -14.9 | -10.8 | 3.4 | 15.1 |
| 15 | -31.5 | -27.1 | -20.5 | 3.1 | 11.4 | -0.1 |
| 17 | -35.1 | -34.9 | -27.9 | 9.2 | 8.4 | 2.1 |
| 19 | -33.7 | -34.0 | -24.9 | -10.7 | 11.5 | 1.4 |
| 21 | -44.6 | -41.8 | -21.1 | -13.4 | 21.3 | 11.8 |
| 23 | -48.7 | -38.7 | -30.4 | -4.5 | 25.6 | 10.0 |
| 25 | -40.8 | -40.7 | -24.4 | -6.9 | 24.7 | -8.0 |
| 27 | -40.2 | -43.7 | -32.9 | -8.9 | 7.7 | 20.2 |
| 29 | -41.3 | -34.8 | -34.3 | -13.3 | -3.0 | 16.2 |
| 31 | -48.9 | -50.8 | -24.6 | -5.7 | 15.8 | 13.3 |
| 33 | -59.6 | -46.5 | -26.2 | -10.2 | 24.8 | 13.3 |
| 35 | -54.7 | -42.3 | -32.2 | -16.5 | 14.5 | 7.0 |
| 37 | -55.5 | -36.8 | -36.3 | -27.2 | 9.4 | 16.2 |
| 39 | -49.8 | -30.0 | -38.1 | -14.8 | 1.8 | 1.2 |

The mean of the last three values, over the heat of melting of 397 meV per atom, is the run's rise, which is about the share of the box that melted between those times. It misses what melted sooner, so it can be small in a hot run whose slab has gone. Its error is from the scatter between successive values, taken 1.6 times since they are correlated. The table also gives the share of each element's atoms in the slab that ended within 1.5 Å of where they began, and the share of the melt's atoms within 0.7 Å of the crystal's lattice, carried on beyond its faces, at the start and at the end. A run melts if its rise is over 6% and over twice its error. If instead no element kept 30% of its places, its slab counts as gone, by melting while it settled, provided that a colder run melted. Otherwise it has only left its places, as sliding would do too. It grows if half the melt ends on the lattice, or if the enthalpy fell by 6% and the share on the lattice rose by 10 points, since a cold melt also gives out heat by relaxing.

| T (K) | Rise (%) | Pd kept (%) | Os kept (%) | Melt on the lattice (%) | Verdict |
| --- | --- | --- | --- | --- | --- |
| 1830 | -13 ± 1 | 72 | 100 | 4 to 3 | steady |
| 2060 | -9 ± 1 | 17 | 0 | 4 to 3 | left its places |
| 2280 | -9 ± 1 | 16 | 20 | 5 to 4 | left its places |
| 2510 | -5 ± 2 | 1 | 0 | 5 to 4 | left its places |
| 2740 | 2 ± 2 | 0 | 0 | 2 to 4 | left its places |
| 2970 | 2 ± 3 | 0 | 0 | 3 to 5 | left its places |

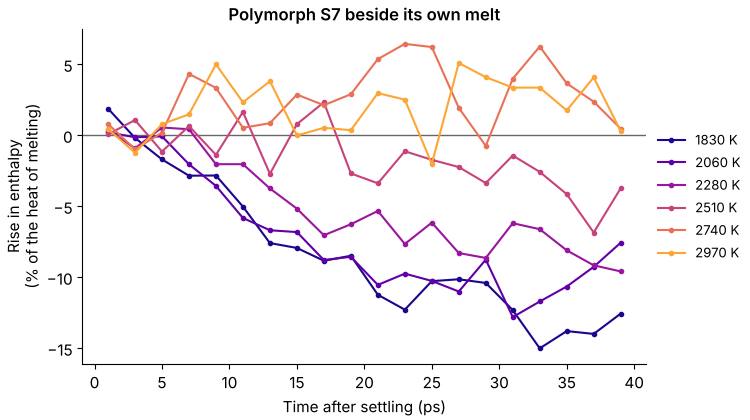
The enthalpy of a box of polymorph S7 and its melt against time, at 6 temperatures, from each run's start and as a share of the heat of melting. A rising line is melting, and a falling one is growth or a relaxing melt. A level line is a slab that neither melts nor grows, or one that has already gone.

Beside its own melt the slab's atoms left their places from 2060 K, but with no clear rise in the enthalpy. That may be melting, sliding or a change of structure, so the test gave no firm bound. A complex crystal grows far more slowly than it melts, and a slab this thin can melt a little below the bulk. This is melting to a liquid of the same composition, and a real sample may first split into other compounds, which takes longer than any of these runs.

### Runs at fixed temperatures

Independent runs began from the crystal at rest. Each settled for 10 ps and was measured for 20 ps at zero pressure, and then ran for 20 ps in its mean cell with a weak thermostat, so that the vibrations are undisturbed. The temperatures were chosen from the runs above. The enthalpy is measured from the crystal at rest, and errors are from five blocks.

| T set (K) | T found (K) | Enthalpy (meV/atom) | V (Å³/atom) | a (Å) | b (Å) | c (Å) | α (°) | β (°) | γ (°) |
| --- | --- | --- | --- | --- | --- | --- | --- | --- | --- |
| 300 | 300 | 78.1 ± 0.6 | 14.338 ± 0.002 | 2.737 ± 0.001 | 2.737 ± 0.001 | 35.403 ± 0.003 | 92.21 ± 0.04 | 90.01 ± 0.01 | 59.99 ± 0.01 |
| 700 | 709 | 186.7 ± 1.1 | 14.466 ± 0.004 | 2.744 ± 0.001 | 2.743 ± 0.001 | 35.544 ± 0.008 | 92.29 ± 0.03 | 90.01 ± 0.04 | 60.00 ± 0.02 |
| 1100 | 1091 | 290.6 ± 1.3 | 14.601 ± 0.006 | 2.751 ± 0.001 | 2.750 ± 0.001 | 35.694 ± 0.006 | 92.27 ± 0.08 | 90.04 ± 0.07 | 60.00 ± 0.01 |
| 1500 | 1515 | 409.1 ± 1.7 | 14.767 ± 0.004 | 2.758 ± 0.001 | 2.759 ± 0.001 | 35.877 ± 0.018 | 92.20 ± 0.04 | 89.95 ± 0.11 | 60.03 ± 0.02 |
| 1900 | 1911 | 520.5 ± 1.3 | 14.916 ± 0.004 | 2.766 ± 0.001 | 2.768 ± 0.001 | 36.093 ± 0.008 | 92.25 ± 0.15 | 87.76 ± 0.08 | 60.05 ± 0.05 |

A run that is still changing shows a drift. These are successive tenths of each measured stretch, as the enthalpy in meV per atom and V in Å³ per atom.

| Tenth | 300 K | 700 K | 1100 K | 1500 K | 1900 K |
| --- | --- | --- | --- | --- | --- |
| 1 | 80.7, 14.343 | 189.1, 14.480 | 283.6, 14.595 | 409.4, 14.757 | 519.1, 14.888 |
| 2 | 79.8, 14.335 | 187.2, 14.471 | 287.3, 14.577 | 413.5, 14.756 | 516.2, 14.922 |
| 3 | 77.4, 14.342 | 190.0, 14.474 | 294.0, 14.595 | 408.6, 14.767 | 520.6, 14.904 |
| 4 | 77.4, 14.345 | 187.6, 14.457 | 289.5, 14.601 | 416.7, 14.770 | 528.7, 14.934 |
| 5 | 76.3, 14.327 | 184.9, 14.470 | 295.4, 14.599 | 404.7, 14.764 | 522.9, 14.940 |
| 6 | 77.6, 14.339 | 185.3, 14.461 | 288.5, 14.589 | 405.2, 14.756 | 514.8, 14.919 |
| 7 | 78.1, 14.330 | 190.6, 14.480 | 291.6, 14.610 | 415.4, 14.770 | 517.3, 14.910 |
| 8 | 78.4, 14.340 | 185.9, 14.466 | 294.8, 14.622 | 407.9, 14.776 | 521.4, 14.911 |
| 9 | 79.0, 14.338 | 181.1, 14.444 | 295.0, 14.607 | 399.9, 14.773 | 526.5, 14.906 |
| 10 | 76.3, 14.337 | 184.8, 14.456 | 286.6, 14.615 | 409.7, 14.785 | 517.5, 14.923 |

Straight lines were put through the runs at 300, 700, 1100 and 1500 K. They take the two coldest runs, and further ones for as long as the framework stands, no element diffuses and the relaxed frame stays within 3 meV per atom of the coldest's (below). A line's slope is Σ (T − T̄) y / Σ (T − T̄)², where T is the temperature found and Σ (T − T̄)² = 811131 K². With y = ln V, the volume's expansion is 19.728/811131 = 24 ± 1 × 10⁻⁶/K. The same for a, b and c gives 6 ± 1, 7 ± 1 and 11 ± 1 × 10⁻⁶/K. With y the enthalpy in meV, the heat capacity is 220981/811131 = 0.2724 meV/K per atom, or 3.16 ± 0.03 k. The errors are from the blocks' errors, or from the points' scatter about the line where that is larger. These are means over that range with classical nuclei, and a classical harmonic crystal has exactly 3 k.

### Whether it survives

The last frame of each run was relaxed at 0 K, cell and all. A crystal that only vibrated returns to its starting energy, one that gathered defects ends above it, and an end below it is a lower structure or distortion that this box can hold. The framework counts as standing if the order's mean over the atoms is over 0.2 and some element's is over 0.3.

| T (K) | Pd order | Os order | Mean order | Relaxed energy (meV/atom) | Relaxed V (Å³/atom) | Atoms off their sites |
| --- | --- | --- | --- | --- | --- | --- |
| 300 | 0.98 | 0.99 | 0.99 | 0.0 | 14.246 | 0 |
| 700 | 0.96 | 0.98 | 0.97 | 0.0 | 14.246 | 0 |
| 1100 | 0.92 | 0.96 | 0.94 | 0.0 | 14.246 | 0 |
| 1500 | 0.87 | 0.94 | 0.91 | 0.0 | 14.246 | 0 |
| 1900 | 0.57 | 0.77 | 0.70 | -3.3 | 14.238 | 60 Pd |

The framework stood for 50 ps at 300, 700, 1100, 1500 and 1900 K. Relaxed at 0 K, the last frame from 300, 700, 1100 and 1500 K returned to the starting structure. That from 1900 K ended 3.3 meV per atom below the starting structure, with 60 atoms more than 0.7 Å from any starting site of their element. No element's own diffusion was resolved while the framework stood.

### Thermal motion

The atoms' paths were followed over the last 40 ps of each run.

The mean squared displacement of Pd, in Å²:

| Time (ps) | 300 K | 700 K | 1100 K | 1500 K | 1900 K |
| --- | --- | --- | --- | --- | --- |
| 0.05 | 0.015 | 0.036 | 0.055 | 0.078 | 0.098 |
| 0.10 | 0.035 | 0.083 | 0.130 | 0.190 | 0.241 |
| 0.15 | 0.036 | 0.087 | 0.144 | 0.220 | 0.288 |
| 0.26 | 0.028 | 0.067 | 0.121 | 0.196 | 0.264 |
| 0.46 | 0.027 | 0.069 | 0.125 | 0.204 | 0.266 |
| 0.77 | 0.031 | 0.074 | 0.136 | 0.218 | 0.276 |
| 1.33 | 0.028 | 0.066 | 0.113 | 0.187 | 0.261 |
| 2.29 | 0.029 | 0.068 | 0.131 | 0.213 | 0.265 |
| 3.98 | 0.027 | 0.069 | 0.126 | 0.205 | 0.258 |
| 6.02 | 0.028 | 0.065 | 0.120 | 0.202 | 0.263 |
| 8.01 | 0.027 | 0.068 | 0.116 | 0.211 | 0.268 |
| 10.00 | 0.028 | 0.067 | 0.120 | 0.194 | 0.274 |
| 11.98 | 0.028 | 0.067 | 0.116 | 0.185 | 0.263 |
| 13.97 | 0.028 | 0.066 | 0.121 | 0.192 | 0.261 |
| 16.01 | 0.027 | 0.067 | 0.119 | 0.200 | 0.260 |

The mean squared displacement of Os, in Å²:

| Time (ps) | 300 K | 700 K | 1100 K | 1500 K | 1900 K |
| --- | --- | --- | --- | --- | --- |
| 0.05 | 0.008 | 0.020 | 0.031 | 0.042 | 0.054 |
| 0.10 | 0.017 | 0.042 | 0.066 | 0.092 | 0.122 |
| 0.15 | 0.013 | 0.033 | 0.056 | 0.081 | 0.114 |
| 0.26 | 0.011 | 0.025 | 0.041 | 0.059 | 0.078 |
| 0.46 | 0.012 | 0.028 | 0.047 | 0.072 | 0.094 |
| 0.77 | 0.012 | 0.028 | 0.050 | 0.079 | 0.099 |
| 1.33 | 0.011 | 0.028 | 0.044 | 0.066 | 0.091 |
| 2.29 | 0.013 | 0.029 | 0.050 | 0.075 | 0.094 |
| 3.98 | 0.011 | 0.029 | 0.048 | 0.075 | 0.095 |
| 6.02 | 0.013 | 0.028 | 0.047 | 0.070 | 0.093 |
| 8.01 | 0.011 | 0.028 | 0.049 | 0.073 | 0.092 |
| 10.00 | 0.013 | 0.028 | 0.046 | 0.071 | 0.097 |
| 11.98 | 0.012 | 0.029 | 0.049 | 0.069 | 0.094 |
| 13.97 | 0.011 | 0.027 | 0.049 | 0.070 | 0.092 |
| 16.01 | 0.012 | 0.028 | 0.047 | 0.075 | 0.091 |

U is the variance of an atom's position along one direction, for the atoms that kept to one site, with their mean position over each picosecond within 1 Å of it, and B = 8π²U is the thermal factor that diffraction would measure. Their errors are from the scatter among copies of one site, and from how far the run was off its temperature, and are doubled, since the copies don't move independently. The counts and the furthest move compare an atom's mean position in the last picosecond with that in the first, so they leave out vibration and fast turning. D is a sixth of the slope of the mean squared displacement, between a tenth and four tenths of the run. It is resolved if it's over three times its error, from resampling the atoms, and ten atoms went beyond 2 Å, or if it's over twice its error and five went beyond 6 Å. The element then diffuses if two went beyond 6 Å, and otherwise D is an upper limit. Short of that, it changes place if any atom went beyond 2 Å, and strays if over a quarter of its atoms didn't keep to one site. Otherwise it vibrates, off its site if half its atoms ended over 0.5 Å from any.

| T (K) | Element | Atoms | Kept one site | Median from a site (Å) | U (Å²) | B (Å²) | Over 2 Å | Over 6 Å | Furthest (Å) | D (cm²/s) | Verdict |
| --- | --- | --- | --- | --- | --- | --- | --- | --- | --- | --- | --- |
| 300 | Pd | 180 | 180 | 0.02 | 0.0046 ± 0.0001 | 0.36 ± 0.01 | 0 | 0 | 0.1 | not resolved | vibrates |
| 300 | Os | 300 | 300 | 0.01 | 0.0020 ± 0.0001 | 0.16 ± 0.01 | 0 | 0 | 0.0 | not resolved | vibrates |
| 700 | Pd | 180 | 180 | 0.04 | 0.0112 ± 0.0003 | 0.88 ± 0.02 | 0 | 0 | 0.1 | not resolved | vibrates |
| 700 | Os | 300 | 300 | 0.02 | 0.0047 ± 0.0001 | 0.37 ± 0.01 | 0 | 0 | 0.0 | not resolved | vibrates |
| 1100 | Pd | 180 | 180 | 0.07 | 0.0201 ± 0.0003 | 1.59 ± 0.03 | 0 | 0 | 0.1 | not resolved | vibrates |
| 1100 | Os | 300 | 300 | 0.03 | 0.0079 ± 0.0001 | 0.62 ± 0.01 | 0 | 0 | 0.1 | not resolved | vibrates |
| 1500 | Pd | 180 | 180 | 0.08 | 0.0326 ± 0.0007 | 2.58 ± 0.05 | 0 | 0 | 0.2 | not resolved | vibrates |
| 1500 | Os | 300 | 300 | 0.05 | 0.0118 ± 0.0002 | 0.93 ± 0.02 | 0 | 0 | 0.1 | not resolved | vibrates |
| 1900 | Pd | 180 | 180 | 0.54 | 0.0431 ± 0.0006 | 3.40 ± 0.04 | 0 | 0 | 0.3 | not resolved | vibrates off its site |
| 1900 | Os | 300 | 300 | 0.25 | 0.0154 ± 0.0002 | 1.22 ± 0.02 | 0 | 0 | 0.2 | not resolved | vibrates |

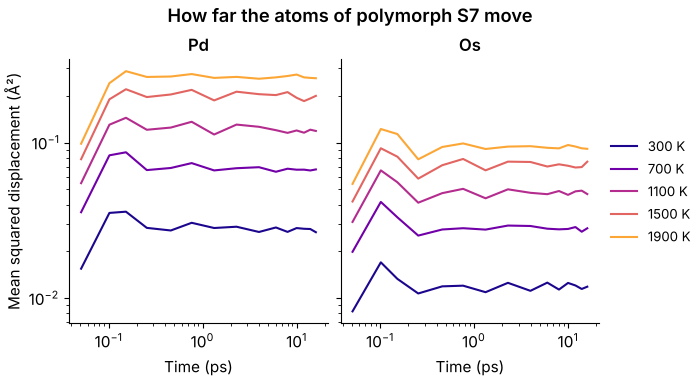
Each element's mean squared displacement against time in polymorph S7, with no defects put in. A level line is bounded motion, such as vibration or a group's turning, and one that keeps rising is hopping, diffusion or the sliding of layers or chains.

### Radial distributions

g(r) is the density of one element's atoms at a distance r from another's, over their mean density. It was gathered in the mean cell in steps of 0.05 Å, and is printed in steps of 0.1 Å from the first that isn't empty.

At 300 K:

| r (Å) | Pd–Pd | Pd–Os | Os–Os |
| --- | --- | --- | --- |
| 2.45 | 0.01 | 0 | 0 |
| 2.55 | 0.84 | 0.02 | 1.16 |
| 2.65 | 10.28 | 0.44 | 12.25 |
| 2.75 | 20.93 | 1.28 | 13.27 |
| 2.85 | 10.35 | 0.60 | 1.71 |
| 2.95 | 1.59 | 0.05 | 0.02 |
| 3.05 | 0.09 | 0 | 0 |
| 3.15 | 0 | 0 | 0 |
| 3.25 | 0 | 0 | 0 |
| 3.35 | 0 | 0 | 0 |
| 3.45 | 0 | 0 | 0 |
| 3.55 | 0.01 | 0 | 0 |
| 3.65 | 0.17 | 0.01 | 0.09 |
| 3.75 | 1.30 | 0.15 | 2.10 |
| 3.85 | 3.59 | 0.55 | 3.94 |
| 3.95 | 3.57 | 0.43 | 0.60 |
| 4.05 | 1.21 | 0.08 | 0.01 |
| 4.15 | 0.16 | 0 | 0.04 |
| 4.25 | 0 | 0 | 0.54 |
| 4.35 | 0.01 | 0 | 0.83 |
| 4.45 | 0.19 | 0.06 | 0.16 |
| 4.55 | 1.29 | 0.33 | 0.33 |
| 4.65 | 5.59 | 0.89 | 5.10 |
| 4.75 | 10.10 | 1.02 | 7.32 |
| 4.85 | 6.35 | 0.40 | 1.03 |
| 4.95 | 1.46 | 0.04 | 0.21 |
| 5.05 | 0.14 | 0 | 2.51 |
| 5.15 | 0.26 | 0.08 | 3.47 |
| 5.25 | 1.35 | 0.46 | 0.52 |
| 5.35 | 3.00 | 0.83 | 0.34 |
| 5.45 | 4.02 | 0.47 | 2.19 |
| 5.55 | 2.77 | 0.07 | 1.09 |
| 5.65 | 0.83 | 0 | 0.04 |
| 5.75 | 0.11 | 0 | 0 |
| 5.85 | 0.07 | 0.02 | 0 |

At 700 K:

| r (Å) | Pd–Pd | Pd–Os | Os–Os |
| --- | --- | --- | --- |
| 2.35 | 0.01 | 0 | 0 |
| 2.45 | 0.28 | 0.01 | 0.15 |
| 2.55 | 3.20 | 0.10 | 2.70 |
| 2.65 | 10.35 | 0.57 | 10.36 |
| 2.75 | 14.33 | 0.90 | 10.90 |
| 2.85 | 10.35 | 0.61 | 3.89 |
| 2.95 | 4.31 | 0.19 | 0.51 |
| 3.05 | 1.11 | 0.03 | 0.03 |
| 3.15 | 0.20 | 0 | 0 |
| 3.25 | 0.03 | 0 | 0 |
| 3.35 | 0.01 | 0 | 0 |
| 3.45 | 0.02 | 0 | 0 |
| 3.55 | 0.14 | 0.01 | 0.03 |
| 3.65 | 0.61 | 0.05 | 0.41 |
| 3.75 | 1.43 | 0.20 | 1.93 |
| 3.85 | 2.47 | 0.38 | 2.87 |
| 3.95 | 2.64 | 0.36 | 1.33 |
| 4.05 | 1.76 | 0.17 | 0.20 |
| 4.15 | 0.73 | 0.04 | 0.12 |
| 4.25 | 0.19 | 0.01 | 0.45 |
| 4.35 | 0.15 | 0.02 | 0.65 |
| 4.45 | 0.65 | 0.11 | 0.37 |
| 4.55 | 2.23 | 0.38 | 1.09 |
| 4.65 | 4.93 | 0.74 | 4.20 |
| 4.75 | 6.89 | 0.80 | 5.66 |
| 4.85 | 5.85 | 0.50 | 2.52 |
| 4.95 | 3.15 | 0.17 | 0.87 |
| 5.05 | 1.20 | 0.07 | 2.06 |
| 5.15 | 0.71 | 0.15 | 2.72 |
| 5.25 | 1.41 | 0.40 | 1.30 |
| 5.35 | 2.49 | 0.58 | 0.71 |
| 5.45 | 3.17 | 0.49 | 1.49 |
| 5.55 | 2.60 | 0.21 | 1.25 |
| 5.65 | 1.43 | 0.05 | 0.33 |
| 5.75 | 0.62 | 0.01 | 0.03 |
| 5.85 | 0.48 | 0.08 | 0.06 |

At 1100 K:

| r (Å) | Pd–Pd | Pd–Os | Os–Os |
| --- | --- | --- | --- |
| 2.35 | 0.10 | 0 | 0.01 |
| 2.45 | 0.99 | 0.02 | 0.40 |
| 2.55 | 4.35 | 0.18 | 3.45 |
| 2.65 | 9.56 | 0.51 | 9.12 |
| 2.75 | 11.43 | 0.74 | 9.53 |
| 2.85 | 9.17 | 0.57 | 4.72 |
| 2.95 | 5.19 | 0.27 | 1.23 |
| 3.05 | 2.34 | 0.09 | 0.18 |
| 3.15 | 0.81 | 0.02 | 0.02 |
| 3.25 | 0.24 | 0 | 0 |
| 3.35 | 0.08 | 0 | 0 |
| 3.45 | 0.11 | 0.01 | 0.01 |
| 3.55 | 0.34 | 0.03 | 0.10 |
| 3.65 | 0.74 | 0.08 | 0.57 |
| 3.75 | 1.37 | 0.19 | 1.70 |
| 3.85 | 1.95 | 0.30 | 2.35 |
| 3.95 | 2.06 | 0.30 | 1.52 |
| 4.05 | 1.70 | 0.20 | 0.49 |
| 4.15 | 1.04 | 0.09 | 0.21 |
| 4.25 | 0.56 | 0.03 | 0.40 |
| 4.35 | 0.53 | 0.04 | 0.55 |
| 4.45 | 1.12 | 0.15 | 0.55 |
| 4.55 | 2.53 | 0.37 | 1.43 |
| 4.65 | 4.26 | 0.61 | 3.65 |
| 4.75 | 5.30 | 0.69 | 4.69 |
| 4.85 | 5.01 | 0.52 | 3.07 |
| 4.95 | 3.61 | 0.28 | 1.53 |
| 5.05 | 2.13 | 0.15 | 1.89 |
| 5.15 | 1.43 | 0.19 | 2.31 |
| 5.25 | 1.63 | 0.33 | 1.58 |
| 5.35 | 2.17 | 0.46 | 1.01 |
| 5.45 | 2.55 | 0.45 | 1.26 |
| 5.55 | 2.36 | 0.29 | 1.15 |
| 5.65 | 1.70 | 0.12 | 0.54 |
| 5.75 | 1.13 | 0.06 | 0.14 |
| 5.85 | 0.94 | 0.12 | 0.15 |

At 1500 K:

| r (Å) | Pd–Pd | Pd–Os | Os–Os |
| --- | --- | --- | --- |
| 2.25 | 0.02 | 0 | 0 |
| 2.35 | 0.29 | 0.01 | 0.05 |
| 2.45 | 1.77 | 0.06 | 0.73 |
| 2.55 | 5.21 | 0.24 | 3.88 |
| 2.65 | 8.29 | 0.48 | 8.08 |
| 2.75 | 9.42 | 0.59 | 8.52 |
| 2.85 | 8.13 | 0.51 | 5.14 |
| 2.95 | 5.45 | 0.31 | 1.88 |
| 3.05 | 3.08 | 0.15 | 0.45 |
| 3.15 | 1.52 | 0.06 | 0.09 |
| 3.25 | 0.75 | 0.02 | 0.01 |
| 3.35 | 0.38 | 0.01 | 0 |
| 3.45 | 0.33 | 0.01 | 0.02 |
| 3.55 | 0.47 | 0.04 | 0.17 |
| 3.65 | 0.79 | 0.09 | 0.65 |
| 3.75 | 1.21 | 0.18 | 1.50 |
| 3.85 | 1.58 | 0.24 | 2.05 |
| 3.95 | 1.64 | 0.26 | 1.55 |
| 4.05 | 1.53 | 0.20 | 0.72 |
| 4.15 | 1.22 | 0.12 | 0.34 |
| 4.25 | 0.95 | 0.07 | 0.40 |
| 4.35 | 1.00 | 0.09 | 0.51 |
| 4.45 | 1.50 | 0.17 | 0.71 |
| 4.55 | 2.52 | 0.35 | 1.56 |
| 4.65 | 3.64 | 0.51 | 3.17 |
| 4.75 | 4.34 | 0.58 | 4.08 |
| 4.85 | 4.30 | 0.51 | 3.27 |
| 4.95 | 3.53 | 0.35 | 2.09 |
| 5.05 | 2.70 | 0.24 | 1.93 |
| 5.15 | 2.05 | 0.22 | 2.06 |
| 5.25 | 1.91 | 0.30 | 1.66 |
| 5.35 | 2.09 | 0.37 | 1.21 |
| 5.45 | 2.25 | 0.38 | 1.19 |
| 5.55 | 2.11 | 0.31 | 1.09 |
| 5.65 | 1.84 | 0.19 | 0.66 |
| 5.75 | 1.49 | 0.14 | 0.27 |
| 5.85 | 1.28 | 0.16 | 0.24 |

At 1900 K:

| r (Å) | Pd–Pd | Pd–Os | Os–Os |
| --- | --- | --- | --- |
| 2.25 | 0.07 | 0 | 0 |
| 2.35 | 0.64 | 0.02 | 0.13 |
| 2.45 | 2.42 | 0.09 | 1.13 |
| 2.55 | 5.22 | 0.25 | 4.05 |
| 2.65 | 7.78 | 0.46 | 7.29 |
| 2.75 | 8.36 | 0.53 | 7.58 |
| 2.85 | 7.37 | 0.45 | 5.15 |
| 2.95 | 5.18 | 0.32 | 2.46 |
| 3.05 | 3.42 | 0.17 | 0.87 |
| 3.15 | 2.06 | 0.08 | 0.22 |
| 3.25 | 1.09 | 0.04 | 0.06 |
| 3.35 | 0.67 | 0.02 | 0.02 |
| 3.45 | 0.51 | 0.03 | 0.05 |
| 3.55 | 0.62 | 0.05 | 0.24 |
| 3.65 | 0.83 | 0.10 | 0.70 |
| 3.75 | 1.16 | 0.17 | 1.37 |
| 3.85 | 1.35 | 0.21 | 1.73 |
| 3.95 | 1.42 | 0.21 | 1.48 |
| 4.05 | 1.41 | 0.20 | 0.92 |
| 4.15 | 1.25 | 0.14 | 0.50 |
| 4.25 | 1.18 | 0.10 | 0.42 |
| 4.35 | 1.29 | 0.11 | 0.52 |
| 4.45 | 1.72 | 0.19 | 0.83 |
| 4.55 | 2.49 | 0.32 | 1.63 |
| 4.65 | 3.26 | 0.48 | 2.84 |
| 4.75 | 3.88 | 0.55 | 3.61 |
| 4.85 | 3.97 | 0.52 | 3.20 |
| 4.95 | 3.58 | 0.41 | 2.48 |
| 5.05 | 2.94 | 0.31 | 2.03 |
| 5.15 | 2.41 | 0.23 | 1.93 |
| 5.25 | 2.02 | 0.24 | 1.68 |
| 5.35 | 1.95 | 0.27 | 1.37 |
| 5.45 | 1.93 | 0.29 | 1.21 |
| 5.55 | 1.90 | 0.25 | 1.05 |
| 5.65 | 1.72 | 0.22 | 0.73 |
| 5.75 | 1.66 | 0.20 | 0.41 |
| 5.85 | 1.55 | 0.22 | 0.36 |

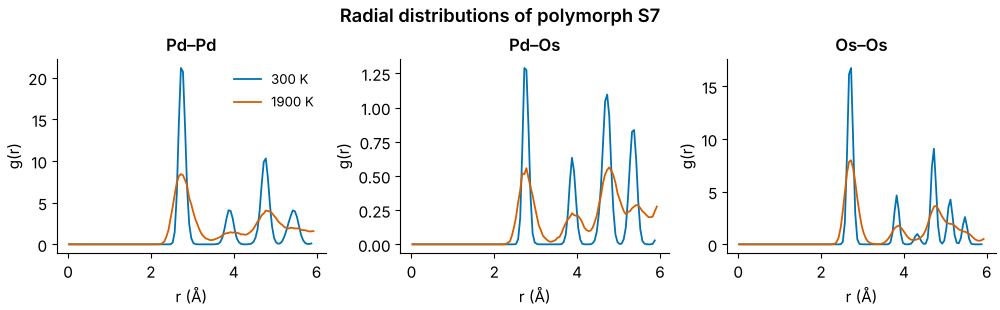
The radial distribution of each pair of elements in polymorph S7, at 300 and 1900 K.

The number of neighbours is the integral of 4πr²ρ g(r) out to the minimum after the first peak, on the finer steps. A peak under 0.8 doesn't count, and a pair is left out unless g(r), smoothed, then falls to under 1 and under 0.6 of the peak within the range gathered.

| T (K) | Pair | Peak (Å) | Height | Minimum (Å) | Of the second round the first | Of the first round the second |
| --- | --- | --- | --- | --- | --- | --- |
| 300 | Pd–Pd | 2.73 | 21.2 | 3.30 | 11.00 | 11.00 |
| 700 | Pd–Pd | 2.73 | 14.4 | 3.40 | 11.00 | 11.00 |
| 1100 | Pd–Pd | 2.73 | 11.5 | 3.40 | 11.01 | 11.01 |
| 1500 | Pd–Pd | 2.73 | 9.5 | 3.45 | 11.06 | 11.06 |
| 1900 | Pd–Pd | 2.73 | 8.4 | 3.50 | 11.14 | 11.14 |
| 300 | Pd–Os | 2.73 | 1.3 | 3.20 | 1.00 | 0.60 |
| 700 | Pd–Os | 2.78 | 0.9 | 3.35 | 1.00 | 0.60 |
| 300 | Os–Os | 2.73 | 16.7 | 3.15 | 11.40 | 11.40 |
| 700 | Os–Os | 2.73 | 12.4 | 3.35 | 11.40 | 11.40 |
| 1100 | Os–Os | 2.73 | 10.5 | 3.35 | 11.40 | 11.40 |
| 1500 | Os–Os | 2.73 | 9.1 | 3.35 | 11.40 | 11.40 |
| 1900 | Os–Os | 2.73 | 8.0 | 3.40 | 11.41 | 11.41 |

### Vibrational spectra

Each element's spectrum is the power of the Fourier transform of its velocities, in overlapping windows of 4 ps, with the frequencies corrected for the time step. For comparison the 1440 harmonic modes of the same box were found at 0 K by finite displacements, up to 7.0 THz, and none is imaginary beyond 0.3i THz. The difference between the two is from expansion and anharmonic motion.

The spectrum of Pd in 1/THz, smoothed by a Gaussian of σ = 0.15 THz, up to 7.9 THz and without the empty rows:

| THz | Harmonic | 300 K | 700 K | 1100 K | 1500 K | 1900 K |
| --- | --- | --- | --- | --- | --- | --- |
| 0.12 | 0.003 | 0.000 | 0.000 | 0.001 | 0.001 | 0.001 |
| 0.38 | 0.001 | 0.002 | 0.002 | 0.005 | 0.009 | 0.005 |
| 0.62 | 0.008 | 0.005 | 0.005 | 0.012 | 0.016 | 0.009 |
| 0.88 | 0.006 | 0.006 | 0.005 | 0.010 | 0.015 | 0.013 |
| 1.12 | 0.002 | 0.008 | 0.009 | 0.013 | 0.021 | 0.026 |
| 1.38 | 0.014 | 0.020 | 0.020 | 0.031 | 0.044 | 0.050 |
| 1.62 | 0.033 | 0.048 | 0.042 | 0.058 | 0.066 | 0.075 |
| 1.88 | 0.059 | 0.076 | 0.060 | 0.077 | 0.078 | 0.091 |
| 2.12 | 0.060 | 0.076 | 0.067 | 0.088 | 0.096 | 0.105 |
| 2.38 | 0.066 | 0.078 | 0.082 | 0.104 | 0.126 | 0.131 |
| 2.62 | 0.080 | 0.102 | 0.106 | 0.131 | 0.168 | 0.175 |
| 2.88 | 0.112 | 0.144 | 0.154 | 0.187 | 0.210 | 0.215 |
| 3.12 | 0.171 | 0.201 | 0.223 | 0.238 | 0.234 | 0.233 |
| 3.38 | 0.259 | 0.237 | 0.258 | 0.255 | 0.245 | 0.243 |
| 3.62 | 0.257 | 0.254 | 0.270 | 0.264 | 0.256 | 0.253 |
| 3.88 | 0.292 | 0.269 | 0.288 | 0.266 | 0.253 | 0.247 |
| 4.12 | 0.304 | 0.269 | 0.278 | 0.236 | 0.223 | 0.220 |
| 4.38 | 0.264 | 0.231 | 0.229 | 0.193 | 0.190 | 0.191 |
| 4.62 | 0.190 | 0.188 | 0.193 | 0.175 | 0.180 | 0.176 |
| 4.88 | 0.182 | 0.198 | 0.192 | 0.175 | 0.174 | 0.166 |
| 5.12 | 0.204 | 0.212 | 0.181 | 0.167 | 0.169 | 0.162 |
| 5.38 | 0.187 | 0.183 | 0.167 | 0.173 | 0.175 | 0.165 |
| 5.62 | 0.150 | 0.167 | 0.191 | 0.199 | 0.179 | 0.170 |
| 5.88 | 0.180 | 0.209 | 0.226 | 0.213 | 0.177 | 0.167 |
| 6.12 | 0.273 | 0.258 | 0.230 | 0.201 | 0.165 | 0.152 |
| 6.38 | 0.312 | 0.242 | 0.191 | 0.163 | 0.135 | 0.125 |
| 6.62 | 0.215 | 0.161 | 0.126 | 0.112 | 0.097 | 0.094 |
| 6.88 | 0.095 | 0.076 | 0.067 | 0.068 | 0.067 | 0.068 |
| 7.12 | 0.018 | 0.028 | 0.033 | 0.041 | 0.046 | 0.050 |
| 7.38 | 0.001 | 0.011 | 0.020 | 0.026 | 0.033 | 0.036 |
| 7.62 | 0.000 | 0.007 | 0.014 | 0.019 | 0.024 | 0.028 |
| 7.88 | 0.000 | 0.005 | 0.011 | 0.014 | 0.019 | 0.022 |

The spectrum of Os in 1/THz, smoothed by a Gaussian of σ = 0.15 THz, up to 7.9 THz and without the empty rows:

| THz | Harmonic | 300 K | 700 K | 1100 K | 1500 K | 1900 K |
| --- | --- | --- | --- | --- | --- | --- |
| 0.12 | 0.005 | 0.000 | 0.000 | 0.000 | 0.000 | 0.000 |
| 0.38 | 0.001 | 0.002 | 0.001 | 0.003 | 0.005 | 0.002 |
| 0.62 | 0.004 | 0.007 | 0.004 | 0.007 | 0.010 | 0.004 |
| 0.88 | 0.004 | 0.007 | 0.003 | 0.006 | 0.008 | 0.005 |
| 1.12 | 0.001 | 0.006 | 0.003 | 0.004 | 0.005 | 0.006 |
| 1.38 | 0.006 | 0.014 | 0.006 | 0.006 | 0.008 | 0.010 |
| 1.62 | 0.006 | 0.014 | 0.008 | 0.009 | 0.012 | 0.017 |
| 1.88 | 0.006 | 0.012 | 0.014 | 0.019 | 0.024 | 0.033 |
| 2.12 | 0.021 | 0.024 | 0.027 | 0.039 | 0.042 | 0.046 |
| 2.38 | 0.038 | 0.038 | 0.039 | 0.055 | 0.056 | 0.055 |
| 2.62 | 0.046 | 0.045 | 0.046 | 0.062 | 0.069 | 0.071 |
| 2.88 | 0.048 | 0.058 | 0.058 | 0.078 | 0.089 | 0.108 |
| 3.12 | 0.077 | 0.090 | 0.094 | 0.116 | 0.131 | 0.159 |
| 3.38 | 0.134 | 0.135 | 0.146 | 0.171 | 0.198 | 0.225 |
| 3.62 | 0.183 | 0.189 | 0.209 | 0.236 | 0.268 | 0.285 |
| 3.88 | 0.253 | 0.243 | 0.266 | 0.283 | 0.293 | 0.299 |
| 4.12 | 0.300 | 0.272 | 0.284 | 0.283 | 0.284 | 0.285 |
| 4.38 | 0.289 | 0.280 | 0.275 | 0.273 | 0.284 | 0.287 |
| 4.62 | 0.297 | 0.285 | 0.285 | 0.285 | 0.301 | 0.308 |
| 4.88 | 0.285 | 0.304 | 0.319 | 0.318 | 0.319 | 0.313 |
| 5.12 | 0.294 | 0.327 | 0.327 | 0.326 | 0.305 | 0.283 |
| 5.38 | 0.309 | 0.315 | 0.302 | 0.286 | 0.271 | 0.249 |
| 5.62 | 0.299 | 0.283 | 0.280 | 0.251 | 0.257 | 0.254 |
| 5.88 | 0.252 | 0.263 | 0.284 | 0.270 | 0.261 | 0.248 |
| 6.12 | 0.245 | 0.274 | 0.303 | 0.269 | 0.215 | 0.171 |
| 6.38 | 0.315 | 0.269 | 0.234 | 0.172 | 0.113 | 0.081 |
| 6.62 | 0.226 | 0.163 | 0.098 | 0.064 | 0.043 | 0.037 |
| 6.88 | 0.050 | 0.046 | 0.023 | 0.021 | 0.020 | 0.023 |
| 7.12 | 0.002 | 0.007 | 0.008 | 0.011 | 0.014 | 0.017 |
| 7.38 | 0.000 | 0.003 | 0.005 | 0.008 | 0.012 | 0.014 |
| 7.62 | 0.000 | 0.002 | 0.005 | 0.007 | 0.010 | 0.012 |
| 7.88 | 0.000 | 0.002 | 0.004 | 0.006 | 0.008 | 0.011 |

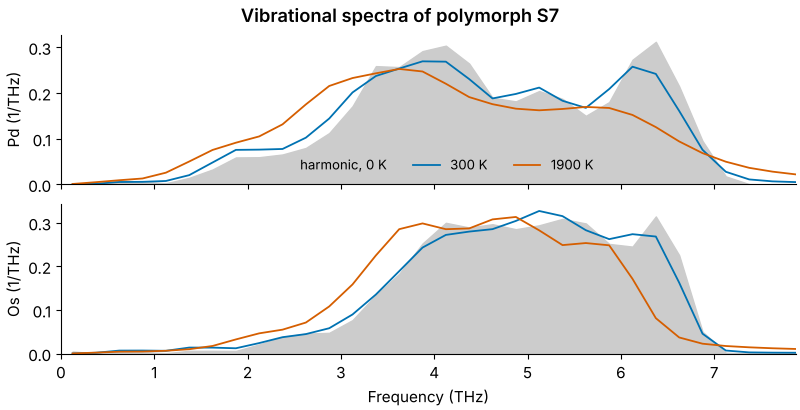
Each element's vibrational spectrum in polymorph S7, from its velocities at 300 and 1900 K, over the harmonic spectrum of the same box at 0 K (grey). Each curve has an area of 1.

Each element's mean frequency is the first moment of its spectrum before smoothing, from 0.2 THz to a quarter above the highest harmonic mode. Broad tails count in it, so it can rise while the peaks fall. The table has it in THz, with the error from the scatter between parts of the run, and its change from the harmonic one.

| Element | Harmonic | 300 K | 700 K | 1100 K | 1500 K | 1900 K |
| --- | --- | --- | --- | --- | --- | --- |
| Pd | 4.62 | 4.53 ± 0.01 (−1.8%) | 4.50 ± 0.03 (−2.5%) | 4.40 ± 0.02 (−4.9%) | 4.30 ± 0.02 (−7.0%) | 4.27 ± 0.01 (−7.6%) |
| Os | 4.93 | 4.88 ± 0.01 (−0.9%) | 4.85 ± 0.01 (−1.6%) | 4.72 ± 0.03 (−4.2%) | 4.62 ± 0.01 (−6.3%) | 4.55 ± 0.01 (−7.7%) |
